# Simulated properties of Dy3Au4F13, polymorph S3

The nominal charges in Dy3Au4F13 are Dy +3, Au +1 and F -1. A structure search gave the polymorphs and their orderings their names. “The learned potential” is the interatomic potential of that search. Our DFT code, like VASP, is a plane-wave DFT code. These logs supplement a report on the compound, whose other calculations supply the inputs that aren't derived here.

S3, an ordered state, as relaxed in r²SCAN+rVV10 with no U, in fractional coordinates:
P1; a 4.273, b 6.695, c 18.788, α 90.0, β 94.2, γ 90.0
Dy 0.817 0.942 0.786
Dy 0.726 0.442 0.209
Dy 0.491 0.942 0.955
Dy 0.025 0.442 0.038
Dy 0.877 0.942 0.129
Dy 0.310 0.442 0.864
Au 0.770 0.942 0.319
Au 0.777 0.442 0.677
Au 0.255 0.443 0.384
Au 0.780 0.943 0.520
Au 0.273 0.194 0.498
Au 0.273 0.693 0.498
Au 0.290 0.943 0.611
Au 0.765 0.443 0.476
F 0.053 0.259 0.143
F 0.505 0.127 0.853
F 0.992 0.638 0.797
F 0.584 0.751 0.196
F 0.827 0.753 0.026
F 0.827 0.130 0.026
F 0.310 0.254 0.967
F 0.310 0.629 0.967
F 0.822 0.442 0.918
F 0.361 0.942 0.075
F 0.991 0.246 0.797
F 0.584 0.133 0.196
F 0.096 0.942 0.253
F 0.446 0.942 0.386
F 0.767 0.149 0.672
F 0.765 0.736 0.672
F 0.242 0.442 0.267
F 0.505 0.756 0.853
F 0.778 0.236 0.324
F 0.100 0.443 0.610
F 0.542 0.442 0.091
F 0.988 0.942 0.904
F 0.446 0.441 0.742
F 0.053 0.624 0.143
F 0.778 0.649 0.324
F 0.306 0.942 0.729
Dy has 9 F at 2.17–2.55 Å; Au has 1 to 4 F at 1.93–3.18 Å (uncounted ones from 2.65).
By those neighbours, the Dy polyhedra share corners, edges and faces with one another and form sheets; the Au polyhedra share corners with one another and form isolated groups and sheets. All the bonds between cations and anions together form a three-dimensional network.

A calculation below may use another cell or other axes, or relax the structure again.

## Magnetism of Dy3Au4F13, polymorph S3

These runs look for the magnetic ground state. They fix a Hubbard U, try several fillings of the open shells, and go on to compare spin orders where there are any to compare.

Starting structure, polymorph S3, as r²SCAN+rVV10 relaxed it
atoms  volume (Å³ an atom)
40     13.402

Our DFT code, linear response in r²SCAN+U, polymorph S3, in a first state, with U in = Dy 4.0 eV, cell repeated 2×1×1
Crystal: 80 atoms, lattice volume = 1072.154 Å³
Dy (atom 26 and its equivalents): n₀ = 9.0177, χ₀ = -0.0173 eV⁻¹, χ = -0.0170 eV⁻¹, U = 1.181 eV
Dy (atom 27 and its equivalents): n₀ = 9.0077, χ₀ = -0.0146 eV⁻¹, χ = -0.0144 eV⁻¹, U = 0.914 eV
Dy (atom 28 and its equivalents): n₀ = 9.0217, χ₀ = -0.0164 eV⁻¹, χ = -0.0161 eV⁻¹, U = 1.144 eV
Dy (atom 29 and its equivalents): n₀ = 9.0087, χ₀ = -0.0128 eV⁻¹, χ = -0.0126 eV⁻¹, U = 1.237 eV
Dy (atom 30 and its equivalents): n₀ = 9.0087, χ₀ = -0.0133 eV⁻¹, χ = -0.0131 eV⁻¹, U = 1.151 eV
Dy (atom 31 and its equivalents): n₀ = 9.0084, χ₀ = -0.0132 eV⁻¹, χ = -0.0130 eV⁻¹, U = 1.200 eV

Our DFT code, linear response in r²SCAN+U, polymorph S3, in the lowest state of an earlier search, with U in = Dy 4.0 eV, cell repeated 2×1×1
Crystal: 80 atoms, lattice volume = 1072.154 Å³
Dy (atom 26 and its equivalents): n₀ = 9.0056, χ₀ = -0.0137 eV⁻¹, χ = -0.0135 eV⁻¹, U = 1.080 eV
Dy (atom 27 and its equivalents): n₀ = 9.0081, χ₀ = -0.0144 eV⁻¹, χ = -0.0142 eV⁻¹, U = 0.987 eV
Dy (atom 28 and its equivalents): n₀ = 9.0098, χ₀ = -0.0129 eV⁻¹, χ = -0.0127 eV⁻¹, U = 1.220 eV
Dy (atom 29 and its equivalents): n₀ = 9.0088, χ₀ = -0.0128 eV⁻¹, χ = -0.0126 eV⁻¹, U = 1.234 eV
Dy (atom 30 and its equivalents): n₀ = 9.0087, χ₀ = -0.0133 eV⁻¹, χ = -0.0131 eV⁻¹, U = 1.155 eV
Dy (atom 31 and its equivalents): n₀ = 9.0084, χ₀ = -0.0132 eV⁻¹, χ = -0.0130 eV⁻¹, U = 1.206 eV

Mean energy of the shell's filled levels (eV), polymorph S3, and the U at which r²SCAN+U meets HSE06: U in + (HSE06 − at U in) / (at U in + 1 − at U in)
element  measured from                      HSE06  at U in  at U in + 1  U (eV)
Dy       the mean of the filled F p levels  0.46   -0.244   -0.792       2.72

Our DFT code, linear response in r²SCAN+U, polymorph S3, in the lowest state of the search below, with U in = Dy 2.72 eV, cell repeated 2×1×1
Crystal: 80 atoms, lattice volume = 1072.154 Å³
The response gave no U.

Mean energy of the shell's filled levels (eV), polymorph S3, and the U at which r²SCAN+U meets HSE06: U in + (HSE06 − at U in) / (at U in + 1 − at U in)
element  measured from                      HSE06  at U in  at U in + 1  U (eV)
Dy       the mean of the filled F p levels  0.46   0.462    -0.09        2.73

U by element, polymorph S3. The U used comes from the state before the last search, as the mean over that element's sites, and the last column is how far it moves when recalculated in that search's lowest state
element  U used (eV)  from              change (eV)
Dy       2.72         matched to HSE06  0.01

Occupation-matrix control in r²SCAN+U, polymorph S3, Dy with 9 electrons: 37 of 37 starts converged (its two orbital bases give 37 distinct high-spin fillings), and the lowest 10 are listed. Heights are counted from the state that the search began with, which lies below them all.

start                                                                above lowest (eV an ion)  gap (eV)  moments (μB)
↑ x3 y3 z3 x(y2-z2) y(z2-x2) z(x2-y2) xyz, ↓ x3 x(y2-z2)             0.0009                    0.51      Dy |m| 4.91 to 4.94
↑ x3 y3 z3 x(y2-z2) y(z2-x2) z(x2-y2) xyz, ↓ x(y2-z2) y(z2-x2)       0.0009                    0.51      Dy |m| 4.91 to 4.94
↑ x3 y3 z3 x(y2-z2) y(z2-x2) z(x2-y2) xyz, ↓ y3 y(z2-x2)             0.0010                    0.52      Dy |m| 4.91 to 4.94
↑ x3 y3 z3 x(y2-z2) y(z2-x2) z(x2-y2) xyz, ↓ y(z2-x2) z(x2-y2)       0.0010                    0.52      Dy |m| 4.91 to 4.94
↑ x3 y3 z3 x(y2-z2) y(z2-x2) z(x2-y2) xyz, ↓ x3 y3                   0.0014                    0.52      Dy |m| 4.91 to 4.94
↑ x3 y3 z3 x(y2-z2) y(z2-x2) z(x2-y2) xyz, ↓ x3 y(z2-x2)             0.0015                    0.52      Dy |m| 4.91 to 4.94
↑ x3 y3 z3 x(y2-z2) y(z2-x2) z(x2-y2) xyz, ↓ x3 z3                   0.0020                    0.51      Dy |m| 4.91 to 4.94
↑ z3 xz2 yz2 z(x2-y2) xyz x(x2-3y2) y(3x2-y2), ↓ yz2 z(x2-y2)        0.0025                    0.51      Dy |m| 4.91 to 4.94
↑ z3 xz2 yz2 z(x2-y2) xyz x(x2-3y2) y(3x2-y2), ↓ z(x2-y2) y(3x2-y2)  0.0026                    0.51      Dy |m| 4.91 to 4.94
↑ x3 y3 z3 x(y2-z2) y(z2-x2) z(x2-y2) xyz, ↓ z3 y(z2-x2)             0.0039                    0.51      Dy |m| 4.92 to 4.94

The routes to the ground state at that U, polymorph S3. Each is named for its start, which the run is free to leave. The fillings tried have the nominal charge's count of electrons, or one within an electron of it. Where none of them beat the state that the search began with, an element's lowest filling is that state's
route                          E (eV)         gap (eV)  moments (μB)
lowest of all                  -190110.27108  0.524     Dy +4.92,+4.91,+4.93,+4.94,+4.93,+4.93
each element's lowest filling  -190110.23441  0.509     Dy +4.92,+4.91,+4.93,+4.94,+4.93,+4.93
Our code's search              -190106.7999   0.528     Dy +4.92,+4.91,+2.96,+4.94,+2.96,+4.93
U-ramping                      not converged            none

Unlike fillings after relaxation of the cell and atoms in r²SCAN+U+D4, polymorph S3. The spin orders are calculated on filling 1
state      atoms  volume (Å³ an atom)  space group  E (eV)         gap (eV)  moments (μB)
filling 1  40     13.682               Pm           -190111.67429  0.343     Dy +4.92,+4.92,+4.94,-4.94,-2.96,+4.93
filling 2  40     13.681               Pm           -190111.06738  0.344     Dy -0.99,+4.92,+4.94,+4.94,-4.94,+4.93
filling 3  40     13.675               Pm           -190106.36467  0.336     Dy +0.99,+4.92,+0.99,+4.94,+4.94,+0.99

The primitive cell to which the supercells and wavevectors below refer, and its spins, polymorph S3.
An atom of Dy ended this relaxation with a far smaller moment than the search's lowest state has, so this is probably an excited state, and what is calculated from it is unreliable
a =   4.2992   0.0009  -0.0189  (Å; length 4.299)
b =   0.0002   6.7576   0.0018  (Å; length 6.758)
c =  -1.3172   0.0008  18.8439  (Å; length 18.890)
element  fractional position   moment (μB)
Dy       0.1832 0.9424 0.2150  +4.92
Dy       0.2739 0.4425 0.7899  +4.92
Dy       0.5103 0.9427 0.0449  +4.94
Dy       0.9762 0.4424 0.9614  -4.94
Dy       0.1239 0.9424 0.8711  -2.96
Dy       0.6926 0.4424 0.1358  +4.93

The lowest order after its own relaxation in r²SCAN+U+D4, polymorph S3
state         atoms  volume (Å³ an atom)  space group  E (eV)         gap (eV)  moments (μB)
lowest order  40     13.683               Pm           -190113.40941  0.346     Dy +4.92,+4.92,+4.94,+4.94,+4.94,+4.93



Our DFT code, the run with spin–orbit coupling, polymorph S3. Fully relativistic potentials give this energy a zero of its own.
r²SCAN+U gives a shell that isn't half full too little orbital moment, in an f shell by several times, so its orbital and total moments here are unreliable
Magnetization: |M| = 29.7239 μB,  M = (+29.7239, +0.0031, -0.0036) μB
E sigma→0 (E₀):  -189787.510869 eV
--- Hubbard shell moments (per corrected site; Tr N in electrons; μ in μ_B) ---
  shell 0 (Dy): Tr N=9.0093  μ_S=(+4.8733, +0.0039, -0.0031)  μ_L=(+0.7107, +0.0704, -0.0492)  μ=(+5.5840, +0.0743, -0.0523)
  shell 1 (Dy): Tr N=9.0100  μ_S=(+4.8737, +0.0000, +0.0020)  μ_L=(+0.7709, +0.0007, +0.0390)  μ=(+5.6447, +0.0007, +0.0410)
  shell 2 (Dy): Tr N=9.0146  μ_S=(+4.8722, -0.0000, -0.0023)  μ_L=(+0.7697, +0.0001, -0.0428)  μ=(+5.6419, +0.0001, -0.0451)
  shell 3 (Dy): Tr N=9.0136  μ_S=(+4.8727, +0.0000, +0.0026)  μ_L=(+0.7662, -0.0001, +0.0462)  μ=(+5.6389, -0.0001, +0.0487)
  shell 4 (Dy): Tr N=9.0094  μ_S=(+4.8762, -0.0009, -0.0005)  μ_L=(+0.7985, -0.0146, +0.0000)  μ=(+5.6747, -0.0154, -0.0004)
  (the other shells' lines are left out)

Our DFT code, high-frequency dielectric response in HSE06, polymorph S3
The run left the spins that it started with, so it sets no share of exact exchange, and the final method is HSE06+D4.

### Limits

An order is the lowest only among the collinear ones that were tried, and on the one state of the open shells that they started from. Any temperature is for classical spins with fitted couplings. For an open f shell that isn't half filled, those leave out the shell's large anisotropy, and the temperature is no prediction.

## Charges and bonding of Dy3Au4F13 in polymorph S3

It is one ordered structure, in space group P1.

Bader's analysis divides space at the surfaces across which the electron density has no gradient, so that each nucleus has a basin. The basins were found in the density of all electrons, rebuilt from the projector-augmented waves, with the weights of Yu and Trinkle in critic2. The smooth valence density was then added up in them, since a grid can't resolve the cusps at the nuclei.

The cell has 40 atoms, and these vectors in Å, which fix the axes x, y and z and all fractional coordinates: a₁ = (4.2732, 0.0004, -0.0155); a₂ = (-0.0005, 6.6948, 0.0011); a₃ = (-1.2947, -0.0010, 18.7430). The 4f electrons of Dy are kept in the core, so their levels, moments and transitions are left out. The density is that of r²SCAN+rVV10 in VASP at 600 eV, on a 6×4×2 mesh of k-points, and is tabulated on a grid of 64×96×270 points.

```
       N       E                     dE             d eps       ncg     rms          rms(c)
DAV:   1    -0.778810493871E+03   -0.77881E+03   -0.10225E+01 22440   0.191E+01    0.127E+01
DAV:   2    -0.778781921137E+03    0.28573E-01   -0.96527E-01 22304   0.800E+00    0.764E+00
DAV:   3    -0.778778558526E+03    0.33626E-02   -0.19777E-01 24992   0.291E+00    0.350E+00
DAV:   4    -0.778778551309E+03    0.72165E-05   -0.18643E-02 23216   0.142E+00    0.793E-01
DAV:   5    -0.778777415759E+03    0.11355E-02   -0.95259E-03 23864   0.833E-01    0.249E-01
DAV:   6    -0.778777372902E+03    0.42857E-04   -0.16006E-03 23448   0.250E-01    0.163E-01
DAV:   7    -0.778777377446E+03   -0.45443E-05   -0.15004E-04 20320   0.895E-02    0.837E-02
DAV:   8    -0.778777368912E+03    0.85343E-05   -0.96407E-06  9600   0.710E-02
   1 F= -.77877737E+03 E0= -.77877737E+03  d E =-.815401E-08
```

This is critic2's table, with the atoms in order of atomic number. Volumes are in bohr³, each of 0.14818 Å³. The last column has the valence electrons in each basin, and the columns cp, ncp and mult, which label the sites, aren't used. Nor are Pop and Lap, the sums of the whole density and its Laplacian, which the cusps spoil.

```
* Integrated atomic properties
# Integrable properties 1 to 4
# Id   cp   ncp   Name  Z   mult     Volume            Pop             Lap          electrons
  1    1    1      F    9   --   7.40822803E+01  9.74102478E+00 -1.19240189E-01  7.76188360E+00
  2    2    2      F    9   --   7.40927642E+01  9.78189883E+00  1.98233888E-01  7.76490038E+00
  3    3    3      F    9   --   7.79383115E+01  9.76320337E+00 -3.48678369E-02  7.75373551E+00
  4    4    4      F    9   --   7.83148129E+01  9.82993722E+00  1.30320765E-02  7.75149915E+00
  5    5    5      F    9   --   7.39324829E+01  9.84224670E+00 -1.35649812E-01  7.76274462E+00
  6    6    6      F    9   --   7.39110740E+01  9.79281233E+00  1.42735707E-01  7.76251653E+00
  7    7    7      F    9   --   7.38423550E+01  9.79147349E+00 -1.35662247E-01  7.76198612E+00
  8    8    8      F    9   --   7.38217672E+01  9.79547614E+00  2.09825731E-01  7.76175884E+00
  9    9    9      F    9   --   8.30793693E+01  9.75810698E+00  4.51890536E-02  7.78089612E+00
  10   10   10     F    9   --   8.42068225E+01  9.79740615E+00  4.96838246E-01  7.78115160E+00
  11   11   11     F    9   --   7.78816805E+01  9.72498510E+00  1.39279980E-02  7.75360805E+00
  12   12   12     F    9   --   7.82578395E+01  9.77813690E+00  9.55156749E-02  7.75127406E+00
  13   13   13     F    9   --   8.61551392E+01  9.54572643E+00 -4.05633669E-01  7.57557853E+00
  14   14   14     F    9   --   8.59092335E+01  9.50648979E+00  3.89853199E-01  7.59124152E+00
  15   15   15     F    9   --   7.99936108E+01  9.59192286E+00  5.40592359E-01  7.60977378E+00
  16   16   16     F    9   --   8.00996430E+01  9.57071205E+00  6.66659903E-02  7.60973415E+00
  17   17   17     F    9   --   8.67878433E+01  9.68497599E+00 -5.22218859E-01  7.72472197E+00
  18   18   18     F    9   --   7.41595539E+01  9.73469876E+00 -1.66050299E-01  7.76514333E+00
  19   19   19     F    9   --   8.03364239E+01  9.55631535E+00 -1.40250476E-01  7.61021385E+00
  20   20   20     F    9   --   8.57466409E+01  9.49999383E+00 -4.37825909E-01  7.58943852E+00
  21   21   21     F    9   --   8.16539308E+01  9.70889250E+00 -4.08764968E-02  7.77306579E+00
  22   22   22     F    9   --   8.03932393E+01  9.78454805E+00  4.05616254E-01  7.77102072E+00
  23   23   23     F    9   --   8.52820538E+01  9.53085756E+00  5.52897082E-01  7.59282894E+00
  24   24   24     F    9   --   7.40772424E+01  9.74066430E+00  2.06363067E-01  7.76176549E+00
  25   25   25     F    9   --   8.02639882E+01  9.57298104E+00  6.15847449E-01  7.61035803E+00
  26   26   26     F    9   --   8.53045456E+01  9.66473665E+00 -1.13906818E-01  7.72457011E+00
  27   27   27     Dy   66  --   8.52805815E+01  6.09214075E+01 -6.03470812E-01  6.69311895E+00
  28   28   28     Dy   66  --   8.56590961E+01  5.80973979E+01  8.87628782E-02  6.69814711E+00
  29   29   29     Dy   66  --   8.16811473E+01  6.03595357E+01 -4.77657545E-01  6.69603677E+00
  30   30   30     Dy   66  --   8.27352095E+01  5.84382948E+01  8.39257499E-03  6.69253771E+00
  31   31   31     Dy   66  --   8.33627815E+01  6.06389775E+01  5.53312435E-02  6.69690745E+00
  32   32   32     Dy   66  --   8.28637979E+01  5.96037202E+01  1.69030250E-01  6.68672762E+00
  33   33   33     Au   79  --   1.11596378E+02  7.30095457E+01 -1.05085964E+00  1.74754232E+01
  34   34   34     Au   79  --   1.10716365E+02  7.19990134E+01 -9.18551347E-01  1.74646711E+01
  35   35   35     Au   79  --   1.34415452E+02  7.21178861E+01  4.49086978E-01  1.85337383E+01
  36   36   36     Au   79  --   1.40503882E+02  7.40237388E+01  1.41561292E-01  1.88521684E+01
  37   37   37     Au   79  --   1.37300360E+02  7.15759816E+01  8.29470633E-02  1.88337875E+01
  38   38   38     Au   79  --   1.37223301E+02  7.15313995E+01  9.12896217E-02  1.88329474E+01
  39   39   39     Au   79  --   1.34270872E+02  7.26236992E+01  1.36203395E-01  1.85332375E+01
  40   40   40     Au   79  --   1.40487935E+02  7.30896898E+01  8.69828862E-02  1.88531441E+01
------------------------------------------------------------------------------------------------
  Sum                            3.61762181E+03  1.19012051E+03 -7.93773380E-12  3.88000002E+02
```

critic2 took 7.1 s, reading the grids included, with 16 threads (Intel(R) Xeon(R) Processor @ 2.80GHz).

The basins hold 388.000 of the cell's 388 valence electrons, and fill 536.08 of its 536.08 Å³. An atom's charge is the valence count that the calculation gives it, less the electrons N in its basin. Its radius is that of a sphere of the basin's volume.

| Site | Atoms | Fractional position | Valence | N | Charge (e) | Volume (Å³) | Radius (Å) |
| --- | --- | --- | --- | --- | --- | --- | --- |
| Dy1 | 1 | 0.183 0.942 0.214 | 9 | 6.693 | +2.307 | 12.64 | 1.44 |
| Dy2 | 1 | 0.274 0.442 0.791 | 9 | 6.698 | +2.302 | 12.69 | 1.45 |
| Dy3 | 1 | 0.509 0.942 0.045 | 9 | 6.696 | +2.304 | 12.10 | 1.42 |
| Dy4 | 1 | 0.975 0.442 0.962 | 9 | 6.692 | +2.308 | 12.26 | 1.43 |
| Dy5 | 1 | 0.123 0.942 0.872 | 9 | 6.697 | +2.303 | 12.35 | 1.43 |
| Dy6 | 1 | 0.690 0.442 0.136 | 9 | 6.687 | +2.313 | 12.28 | 1.43 |
| Au1 | 1 | 0.230 0.942 0.681 | 19 | 17.475 | +1.525 | 16.54 | 1.58 |
| Au2 | 1 | 0.223 0.442 0.323 | 19 | 17.465 | +1.535 | 16.41 | 1.58 |
| Au3 | 1 | 0.745 0.443 0.616 | 19 | 18.534 | +0.466 | 19.92 | 1.68 |
| Au4 | 1 | 0.220 0.943 0.480 | 19 | 18.852 | +0.148 | 20.82 | 1.71 |
| Au5 | 1 | 0.727 0.194 0.502 | 19 | 18.834 | +0.166 | 20.35 | 1.69 |
| Au6 | 1 | 0.727 0.693 0.502 | 19 | 18.833 | +0.167 | 20.33 | 1.69 |
| Au7 | 1 | 0.710 0.943 0.389 | 19 | 18.533 | +0.467 | 19.90 | 1.68 |
| Au8 | 1 | 0.235 0.443 0.524 | 19 | 18.853 | +0.147 | 20.82 | 1.71 |
| F1 | 1 | 0.947 0.259 0.857 | 7 | 7.762 | -0.762 | 10.98 | 1.38 |
| F2 | 1 | 0.495 0.127 0.147 | 7 | 7.765 | -0.765 | 10.98 | 1.38 |
| F3 | 1 | 0.008 0.638 0.203 | 7 | 7.754 | -0.754 | 11.55 | 1.40 |
| F4 | 1 | 0.416 0.751 0.804 | 7 | 7.752 | -0.752 | 11.61 | 1.40 |
| F5 | 1 | 0.173 0.753 0.974 | 7 | 7.763 | -0.763 | 10.96 | 1.38 |
| F6 | 1 | 0.173 0.130 0.974 | 7 | 7.763 | -0.763 | 10.95 | 1.38 |
| F7 | 1 | 0.690 0.254 0.033 | 7 | 7.762 | -0.762 | 10.94 | 1.38 |
| F8 | 1 | 0.690 0.629 0.033 | 7 | 7.762 | -0.762 | 10.94 | 1.38 |
| F9 | 1 | 0.178 0.442 0.082 | 7 | 7.781 | -0.781 | 12.31 | 1.43 |
| F10 | 1 | 0.639 0.942 0.925 | 7 | 7.781 | -0.781 | 12.48 | 1.44 |
| F11 | 1 | 0.009 0.246 0.203 | 7 | 7.754 | -0.754 | 11.54 | 1.40 |
| F12 | 1 | 0.416 0.133 0.804 | 7 | 7.751 | -0.751 | 11.60 | 1.40 |
| F13 | 1 | 0.904 0.942 0.747 | 7 | 7.576 | -0.576 | 12.77 | 1.45 |
| F14 | 1 | 0.554 0.942 0.614 | 7 | 7.591 | -0.591 | 12.73 | 1.45 |
| F15 | 1 | 0.233 0.149 0.328 | 7 | 7.610 | -0.610 | 11.85 | 1.41 |
| F16 | 1 | 0.235 0.736 0.328 | 7 | 7.610 | -0.610 | 11.87 | 1.42 |
| F17 | 1 | 0.758 0.442 0.733 | 7 | 7.725 | -0.725 | 12.86 | 1.45 |
| F18 | 1 | 0.495 0.756 0.147 | 7 | 7.765 | -0.765 | 10.99 | 1.38 |
| F19 | 1 | 0.222 0.236 0.676 | 7 | 7.610 | -0.610 | 11.90 | 1.42 |
| F20 | 1 | 0.900 0.443 0.390 | 7 | 7.589 | -0.589 | 12.71 | 1.45 |
| F21 | 1 | 0.458 0.442 0.909 | 7 | 7.773 | -0.773 | 12.10 | 1.42 |
| F22 | 1 | 0.012 0.942 0.096 | 7 | 7.771 | -0.771 | 11.91 | 1.42 |
| F23 | 1 | 0.554 0.441 0.258 | 7 | 7.593 | -0.593 | 12.64 | 1.44 |
| F24 | 1 | 0.947 0.624 0.857 | 7 | 7.762 | -0.762 | 10.98 | 1.38 |
| F25 | 1 | 0.222 0.649 0.676 | 7 | 7.610 | -0.610 | 11.89 | 1.42 |
| F26 | 1 | 0.694 0.942 0.271 | 7 | 7.725 | -0.725 | 12.64 | 1.45 |

For an error bar the charges were found again in r²SCAN with lighter settings: 500 eV, a 3×2×1 mesh, a grid of 54×80×240 points and no rVV10.

```
* Integrated atomic properties
# Integrable properties 1 to 4
# Id   cp   ncp   Name  Z   mult     Volume            Pop             Lap          electrons
  1    1    1      F    9   --   7.39911500E+01  9.79786359E+00 -1.78233018E-01  7.76291935E+00
  2    2    2      F    9   --   7.40176217E+01  9.76456287E+00 -1.61639156E-01  7.76612186E+00
  3    3    3      F    9   --   7.78331970E+01  9.77479313E+00  4.09221117E-01  7.75439713E+00
  4    4    4      F    9   --   7.82194213E+01  9.80015814E+00  3.76559804E-02  7.75221953E+00
  5    5    5      F    9   --   7.38519929E+01  9.71905966E+00 -1.82165438E-02  7.76374482E+00
  6    6    6      F    9   --   7.38345789E+01  9.67704764E+00 -1.31941989E-01  7.76363011E+00
  7    7    7      F    9   --   7.37499254E+01  9.77042459E+00 -4.07675084E-02  7.76290574E+00
  8    8    8      F    9   --   7.37317651E+01  9.77801494E+00 -8.30013538E-02  7.76276050E+00
  9    9    9      F    9   --   8.30683124E+01  9.67481113E+00  2.92088139E-01  7.78180225E+00
  10   10   10     F    9   --   8.42232097E+01  9.71785910E+00  1.44060900E-03  7.78239428E+00
  11   11   11     F    9   --   7.77804228E+01  9.67287613E+00 -3.39669592E-01  7.75427090E+00
  12   12   12     F    9   --   7.81613126E+01  9.67672112E+00  5.59253765E-01  7.75201704E+00
  13   13   13     F    9   --   8.61907638E+01  9.48589711E+00 -4.36743970E-01  7.57484136E+00
  14   14   14     F    9   --   8.62165135E+01  9.52851619E+00 -2.30716796E-01  7.59246414E+00
  15   15   15     F    9   --   7.97006116E+01  9.60852203E+00  3.72331806E-01  7.60793535E+00
  16   16   16     F    9   --   7.97971637E+01  9.63093979E+00  6.70187256E-03  7.60775642E+00
  17   17   17     F    9   --   8.69441698E+01  9.79161437E+00  1.25431574E-01  7.72786279E+00
  18   18   18     F    9   --   7.40786997E+01  9.65924567E+00  5.98240271E-02  7.76624546E+00
  19   19   19     F    9   --   8.00137697E+01  9.73297251E+00 -1.78245902E-03  7.60815704E+00
  20   20   20     F    9   --   8.60838996E+01  9.43384839E+00 -2.95093972E-01  7.59094295E+00
  21   21   21     F    9   --   8.16577334E+01  9.72941932E+00  9.87423998E-02  7.77428272E+00
  22   22   22     F    9   --   8.04077594E+01  9.73253197E+00 -1.39522141E-01  7.77230512E+00
  23   23   23     F    9   --   8.53407976E+01  9.70493701E+00  1.73801828E-02  7.59226648E+00
  24   24   24     F    9   --   7.39886091E+01  9.89896490E+00 -3.74985905E-03  7.76290155E+00
  25   25   25     F    9   --   7.99463781E+01  9.72454173E+00  2.48544079E-01  7.60849215E+00
  26   26   26     F    9   --   8.54662062E+01  9.63944460E+00  2.08138242E-01  7.72763590E+00
  27   27   27     Dy   66  --   8.54640075E+01  5.87466718E+01  1.75069713E-01  6.69099910E+00
  28   28   28     Dy   66  --   8.58452423E+01  6.06843737E+01 -9.34212865E-01  6.69613923E+00
  29   29   29     Dy   66  --   8.18205289E+01  5.79564716E+01  6.72348592E-02  6.69277020E+00
  30   30   30     Dy   66  --   8.29124219E+01  5.91699264E+01  3.85710178E-02  6.68964294E+00
  31   31   31     Dy   66  --   8.35282242E+01  5.95419755E+01  4.10617055E-01  6.69399911E+00
  32   32   32     Dy   66  --   8.30301095E+01  5.79574078E+01  1.18218229E-02  6.68397622E+00
  33   33   33     Au   79  --   1.11670803E+02  7.02783964E+01 -1.44813183E-01  1.74772313E+01
  34   34   34     Au   79  --   1.10775873E+02  7.07117457E+01 -2.29875231E-01  1.74665917E+01
  35   35   35     Au   79  --   1.35144952E+02  7.26580611E+01  1.89484923E-01  1.85468827E+01
  36   36   36     Au   79  --   1.40358204E+02  7.25695698E+01  1.53841634E-01  1.88488389E+01
  37   37   37     Au   79  --   1.36737136E+02  7.15593363E+01  1.37298545E-01  1.88221170E+01
  38   38   38     Au   79  --   1.36661602E+02  7.15814918E+01  4.82533322E-02  1.88212647E+01
  39   39   39     Au   79  --   1.34993705E+02  7.14878215E+01 -2.70613703E-01  1.85465399E+01
  40   40   40     Au   79  --   1.40383014E+02  7.24347951E+01 -2.83533566E-02  1.88497376E+01
------------------------------------------------------------------------------------------------
  Sum                            3.61762181E+03  1.17946363E+03 -9.46587947E-12  3.88000004E+02
```

critic2 took 3.8 s, reading the grids included, with 16 threads (AMD EPYC).

Then they were found with those settings in the hybrid HSE06.

```
       N       E                     dE             d eps       ncg     rms          rms(c)
DAV:   1    -0.236038009858E+03   -0.23604E+03   -0.59065E+00  2804   0.164E+01    0.142E+01
DAV:   2    -0.236120483962E+03   -0.82474E-01   -0.51046E-01  2912   0.451E+00    0.126E+01
DAV:   3    -0.236113490509E+03    0.69935E-02   -0.51402E-02  2932   0.153E+00    0.963E+00
DAV:   4    -0.236109883043E+03    0.36075E-02   -0.12506E-02  2324   0.794E-01    0.723E+00
DAV:   5    -0.236108436081E+03    0.14470E-02   -0.39843E-03  1276   0.463E-01    0.533E+00
DAV:   6    -0.236107722444E+03    0.71364E-03   -0.24531E-03  1092   0.356E-01    0.387E+00
DAV:   7    -0.236107399714E+03    0.32273E-03   -0.16169E-03   924   0.359E-01    0.297E+00
DAV:   8    -0.236107313721E+03    0.85993E-04   -0.19564E-03   960   0.327E-01    0.217E+00
DAV:   9    -0.236107295073E+03    0.18648E-04   -0.12708E-03   872   0.321E-01    0.170E+00
DAV:  10    -0.236107303095E+03   -0.80217E-05   -0.10844E-03   864   0.279E-01    0.124E+00
DAV:  11    -0.236107321492E+03   -0.18397E-04   -0.87660E-04   864   0.267E-01    0.998E-01
DAV:  12    -0.236107334380E+03   -0.12888E-04   -0.69246E-04   864   0.229E-01    0.723E-01
DAV:  13    -0.236107340944E+03   -0.65645E-05   -0.53296E-04   852   0.206E-01    0.592E-01
DAV:  14    -0.236107338555E+03    0.23892E-05   -0.39543E-04   852   0.180E-01
   1 F= -.23610734E+03 E0= -.23610734E+03  d E =-.471361E-56
```

```
* Integrated atomic properties
# Integrable properties 1 to 4
# Id   cp   ncp   Name  Z   mult     Volume            Pop             Lap          electrons
  1    1    1      F    9   --   7.40043772E+01  9.80467152E+00 -1.77796089E-01  7.76902366E+00
  2    2    2      F    9   --   7.40233379E+01  9.77093988E+00 -1.52572789E-01  7.77178823E+00
  3    3    3      F    9   --   7.79249501E+01  9.78434592E+00  4.12338869E-01  7.76358027E+00
  4    4    4      F    9   --   7.83076738E+01  9.80962398E+00  4.54000829E-02  7.76131677E+00
  5    5    5      F    9   --   7.38675369E+01  9.72540362E+00 -1.74371607E-02  7.76908328E+00
  6    6    6      F    9   --   7.38464955E+01  9.68330226E+00 -1.22770857E-01  7.76886397E+00
  7    7    7      F    9   --   7.37652712E+01  9.77673637E+00 -3.82573848E-02  7.76822988E+00
  8    8    8      F    9   --   7.37437780E+01  9.78422423E+00 -8.10031858E-02  7.76798881E+00
  9    9    9      F    9   --   8.31475745E+01  9.68153412E+00  2.87041000E-01  7.78755006E+00
  10   10   10     F    9   --   8.43013858E+01  9.72452323E+00  1.07436114E-02  7.78809028E+00
  11   11   11     F    9   --   7.78733087E+01  9.68251651E+00 -3.27963982E-01  7.76349777E+00
  12   12   12     F    9   --   7.82487223E+01  9.68623810E+00  5.37142354E-01  7.76111406E+00
  13   13   13     F    9   --   8.65302318E+01  9.49836948E+00 -4.53623584E-01  7.58765747E+00
  14   14   14     F    9   --   8.69533081E+01  9.54972252E+00 -2.36681617E-01  7.61420314E+00
  15   15   15     F    9   --   8.00668528E+01  9.62330462E+00  3.10840910E-01  7.62303887E+00
  16   16   16     F    9   --   8.01724552E+01  9.64586088E+00  4.74907724E-02  7.62301601E+00
  17   17   17     F    9   --   8.72557633E+01  9.80596468E+00  8.46899204E-02  7.74213411E+00
  18   18   18     F    9   --   7.40879129E+01  9.66575801E+00  5.98955777E-02  7.77200426E+00
  19   19   19     F    9   --   8.03905332E+01  9.74789156E+00  3.79682880E-02  7.62345876E+00
  20   20   20     F    9   --   8.68194571E+01  9.45488096E+00 -2.57642714E-01  7.61248601E+00
  21   21   21     F    9   --   8.17394843E+01  9.73617051E+00  1.03838873E-01  7.78010978E+00
  22   22   22     F    9   --   8.04886687E+01  9.73919234E+00 -1.46679084E-01  7.77805219E+00
  23   23   23     F    9   --   8.56355048E+01  9.71675553E+00  1.83953055E-03  7.60450289E+00
  24   24   24     F    9   --   7.39998476E+01  9.90564144E+00  1.00739735E-02  7.76891915E+00
  25   25   25     F    9   --   8.03130598E+01  9.73928515E+00  2.03853751E-01  7.62360010E+00
  26   26   26     F    9   --   8.57700683E+01  9.65381237E+00  1.99357808E-01  7.74185599E+00
  27   27   27     Dy   66  --   8.52838285E+01  5.87267096E+01  1.69303161E-01  6.67118882E+00
  28   28   28     Dy   66  --   8.56499904E+01  6.06635852E+01 -8.82401418E-01  6.67553648E+00
  29   29   29     Dy   66  --   8.16821468E+01  5.79389776E+01  6.28867177E-02  6.67475543E+00
  30   30   30     Dy   66  --   8.27695284E+01  5.91521226E+01  1.87460699E-02  6.67133244E+00
  31   31   31     Dy   66  --   8.33666441E+01  5.95230550E+01  3.93211396E-01  6.67485788E+00
  32   32   32     Dy   66  --   8.28799332E+01  5.79393380E+01  6.21688825E-03  6.66565437E+00
  33   33   33     Au   79  --   1.10481487E+02  7.02226297E+01 -9.83185216E-02  1.74225103E+01
  34   34   34     Au   79  --   1.09602633E+02  7.06558356E+01 -2.36985961E-01  1.74116385E+01
  35   35   35     Au   79  --   1.34640465E+02  7.26528749E+01  1.94964710E-01  1.85429153E+01
  36   36   36     Au   79  --   1.40207653E+02  7.25595208E+01  1.40194353E-01  1.88399185E+01
  37   37   37     Au   79  --   1.36564235E+02  7.15522073E+01  1.47767505E-01  1.88159188E+01
  38   38   38     Au   79  --   1.36489036E+02  7.15743943E+01  5.79762196E-02  1.88151004E+01
  39   39   39     Au   79  --   1.34497545E+02  7.14827825E+01 -2.70207160E-01  1.85428442E+01
  40   40   40     Au   79  --   1.40229121E+02  7.24246699E+01 -4.34408323E-02  1.88406665E+01
------------------------------------------------------------------------------------------------
  Sum                            3.61762181E+03  1.17946537E+03 -9.01920205E-12  3.88000004E+02
```

The error bar is the root of the sum of the squares of the two changes in each element's mean. It covers the settings and the choice between these two functionals, and not the choice of how to divide space.

| Element | First run (e) | Lighter settings (e) | HSE06 (e) | ± |
| --- | --- | --- | --- | --- |
| Dy | +2.306 | +2.309 | +2.328 | 0.019 |
| Au | +0.578 | +0.578 | +0.596 | 0.018 |
| F | -0.710 | -0.711 | -0.721 | 0.010 |

Hirshfeld's rule divides space otherwise. It shares the density at each point among the atoms in proportion to their free, neutral densities, and usually gives smaller charges. Here it was applied to the smooth valence density of the first run.

```
* Integrated atomic properties
# Integrable properties 1 to 4
# Id   cp   ncp   Name  Z   mult     Volume            Pop             Lap          electrons
  1    1    1      F    9   --   5.30232401E+01  9.21762865E+00 -2.24246416E+00  7.23083726E+00
  2    2    2      F    9   --   5.26002370E+01  9.25633679E+00 -2.26032889E+00  7.23121297E+00
  3    3    3      F    9   --   5.61663221E+01  9.29132218E+00 -2.01879063E+00  7.27355478E+00
  4    4    4      F    9   --   5.68437152E+01  9.35932819E+00 -1.99993722E+00  7.27313688E+00
  5    5    5      F    9   --   5.21797501E+01  9.30844310E+00 -2.30953949E+00  7.22061020E+00
  6    6    6      F    9   --   5.21762063E+01  9.25919218E+00 -2.30758571E+00  7.22055534E+00
  7    7    7      F    9   --   5.20682809E+01  9.25848833E+00 -2.30211133E+00  7.22031924E+00
  8    8    8      F    9   --   5.20660387E+01  9.26268362E+00 -2.30233634E+00  7.22027424E+00
  9    9    9      F    9   --   5.60855946E+01  9.21772888E+00 -2.28645011E+00  7.23540350E+00
  10   10   10     F    9   --   5.63846097E+01  9.25436174E+00 -2.29358340E+00  7.23300057E+00
  11   11   11     F    9   --   5.61461407E+01  9.25319504E+00 -2.01699408E+00  7.27349076E+00
  12   12   12     F    9   --   5.68209264E+01  9.30772511E+00 -1.99864706E+00  7.27311197E+00
  13   13   13     F    9   --   6.36436743E+01  9.14111644E+00 -1.71891883E+00  7.16790331E+00
  14   14   14     F    9   --   6.65992496E+01  9.16109386E+00 -1.46761371E+00  7.24406349E+00
  15   15   15     F    9   --   6.01080824E+01  9.18559376E+00 -1.75199434E+00  7.20084593E+00
  16   16   16     F    9   --   6.01769677E+01  9.16465330E+00 -1.75096617E+00  7.20104347E+00
  17   17   17     F    9   --   6.04966839E+01  9.20864462E+00 -2.00269281E+00  7.24448201E+00
  18   18   18     F    9   --   5.26204138E+01  9.20896225E+00 -2.25827547E+00  7.23129562E+00
  19   19   19     F    9   --   6.02958872E+01  9.14958801E+00 -1.75288731E+00  7.20089871E+00
  20   20   20     F    9   --   6.65106046E+01  9.15505721E+00 -1.46600414E+00  7.24270534E+00
  21   21   21     F    9   --   5.53254603E+01  9.16441909E+00 -2.31359364E+00  7.22289530E+00
  22   22   22     F    9   --   5.46913150E+01  9.24126238E+00 -2.31858184E+00  7.22136826E+00
  23   23   23     F    9   --   6.19610484E+01  9.11687299E+00 -1.76475291E+00  7.17517649E+00
  24   24   24     F    9   --   5.30224889E+01  9.21734398E+00 -2.24272507E+00  7.23078873E+00
  25   25   25     F    9   --   6.02361851E+01  9.16589169E+00 -1.75418956E+00  7.20069592E+00
  26   26   26     F    9   --   5.97475084E+01  9.18721466E+00 -2.00979201E+00  7.24304243E+00
  27   27   27     Dy   66  --   1.67221162E+02  6.25921300E+01  7.22610077E+00  8.38751192E+00
  28   28   28     Dy   66  --   1.68042829E+02  5.97645966E+01  7.19216820E+00  8.38761884E+00
  29   29   29     Dy   66  --   1.52375238E+02  6.19763736E+01  6.94221795E+00  8.33555246E+00
  30   30   30     Dy   66  --   1.53824491E+02  6.00493436E+01  6.91713790E+00  8.32558636E+00
  31   31   31     Dy   66  --   1.58646468E+02  6.22783046E+01  7.06576946E+00  8.35840447E+00
  32   32   32     Dy   66  --   1.59631811E+02  6.12482997E+01  7.11105147E+00  8.35486198E+00
  33   33   33     Au   79  --   1.50408451E+02  7.38979657E+01  3.44417114E+00  1.83694630E+01
  34   34   34     Au   79  --   1.49596155E+02  7.28928076E+01  3.48128659E+00  1.83644961E+01
  35   35   35     Au   79  --   1.49252195E+02  7.23341635E+01  1.10634247E+00  1.87502587E+01
  36   36   36     Au   79  --   1.43723205E+02  7.40937878E+01  3.06679301E-01  1.89222507E+01
  37   37   37     Au   79  --   1.42161270E+02  7.16621405E+01  3.54120653E-01  1.89199821E+01
  38   38   38     Au   79  --   1.42115019E+02  7.16181145E+01  3.56480453E-01  1.89196988E+01
  39   39   39     Au   79  --   1.48944786E+02  7.28391811E+01  1.10458339E+00  1.87489656E+01
  40   40   40     Au   79  --   1.43682096E+02  7.31591540E+01  3.03646486E-01  1.89226388E+01
------------------------------------------------------------------------------------------------
  Sum                            3.61762181E+03  1.19012051E+03 -5.31432121E-11  3.88000002E+02
```

critic2 took 15.7 s, reading the grids included, with 16 threads (Intel(R) Xeon(R) Processor @ 2.80GHz).

| Element | Valence | Mean N | Hirshfeld charge (e) | Bader charge (e) |
| --- | --- | --- | --- | --- |
| Dy | 9 | 8.358 | +0.642 | +2.306 |
| Au | 19 | 18.740 | +0.260 | +0.578 |
| F | 7 | 7.228 | -0.228 | -0.710 |

The nominal charges are oxidation states that were assumed with the composition, and not calculated, so they need not be this structure's. Against them the mean Bader charges are Dy +2.31 for +3 (77%), Au +0.58 for +1 (58%) and F -0.71 for -1 (71%).

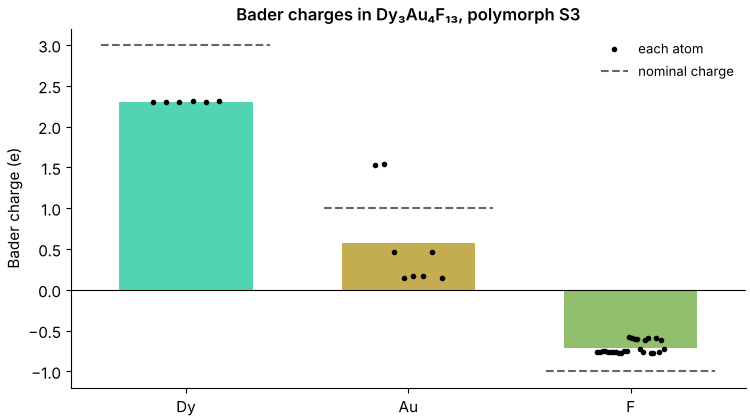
The Bader charge of each atom (dots) and each element's mean (bars), with the assumed nominal charges (dashed).

Neighbours are pairs with no third atom in the sphere that they span, and within 1.2 times either atom's nearest distance, with each distance scaled by the two covalent radii. A contact with under a fifth of the density of the densest one between the same elements is left out, as is one whose line dips twice. Along each pair's straight line the density of all electrons was interpolated, and its least value found. That lies close to the bond critical point of an unbent bond. It is low where closed shells touch, and higher where electrons are shared. Its place divides the distance into two radii.

| Pair | Distance (Å) | In the cell | Least density (e/Å³) | First radius (Å) | Second radius (Å) |
| --- | --- | --- | --- | --- | --- |
| Au2–F23 | 1.931 | 1 | 0.931 | 1.02 | 0.91 |
| Au2–F20 | 1.936 | 1 | 0.923 | 1.03 | 0.91 |
| Au1–F13 | 1.938 | 1 | 0.926 | 1.03 | 0.91 |
| Au1–F14 | 1.938 | 1 | 0.918 | 1.03 | 0.91 |
| Au1–F25 | 1.969 | 1 | 0.841 | 1.04 | 0.93 |
| Au1–F19 | 1.969 | 1 | 0.841 | 1.04 | 0.93 |
| Au2–F16 | 1.969 | 1 | 0.841 | 1.04 | 0.93 |
| Au2–F15 | 1.969 | 1 | 0.841 | 1.04 | 0.93 |
| Au7–F26 | 2.204 | 1 | 0.479 | 1.19 | 1.01 |
| Au3–F17 | 2.207 | 1 | 0.476 | 1.19 | 1.02 |
| Au4–Au7 | 2.672 | 1 | 0.419 | 1.34 | 1.34 |
| Au3–Au8 | 2.673 | 1 | 0.418 | 1.34 | 1.34 |
| Au5–Au7 | 2.706 | 1 | 0.397 | 1.33 | 1.38 |
| Au6–Au7 | 2.706 | 1 | 0.397 | 1.33 | 1.38 |
| Au3–Au5 | 2.708 | 1 | 0.396 | 1.38 | 1.33 |
| Au3–Au6 | 2.709 | 1 | 0.395 | 1.38 | 1.33 |
| Au5–Au8 | 2.742 | 1 | 0.360 | 1.37 | 1.37 |
| Au6–Au8 | 2.742 | 1 | 0.360 | 1.37 | 1.37 |
| Au4–Au5 | 2.744 | 1 | 0.359 | 1.37 | 1.37 |
| Au4–Au6 | 2.744 | 1 | 0.359 | 1.37 | 1.37 |
| Au6–Au8 | 2.746 | 1 | 0.351 | 1.37 | 1.37 |
| Au5–Au8 | 2.747 | 1 | 0.350 | 1.37 | 1.37 |
| Au4–Au6 | 2.749 | 1 | 0.348 | 1.37 | 1.37 |
| Au4–Au5 | 2.749 | 1 | 0.349 | 1.37 | 1.37 |
| Au3–Au8 | 2.804 | 1 | 0.325 | 1.40 | 1.40 |
| Au4–Au7 | 2.806 | 1 | 0.323 | 1.40 | 1.40 |
| Dy2–F4 | 2.165 | 1 | 0.542 | 1.17 | 1.00 |
| Dy2–F12 | 2.166 | 1 | 0.541 | 1.17 | 1.00 |
| Dy1–F11 | 2.172 | 1 | 0.524 | 1.17 | 1.00 |
| Dy1–F3 | 2.173 | 1 | 0.523 | 1.17 | 1.00 |
| Dy6–F11 | 2.223 | 1 | 0.455 | 1.20 | 1.02 |
| Dy6–F3 | 2.224 | 1 | 0.454 | 1.20 | 1.02 |
| Dy3–F7 | 2.246 | 1 | 0.425 | 1.21 | 1.03 |
| Dy5–F4 | 2.246 | 1 | 0.435 | 1.21 | 1.03 |
| Dy3–F8 | 2.247 | 1 | 0.424 | 1.21 | 1.03 |
| Dy5–F12 | 2.247 | 1 | 0.434 | 1.21 | 1.03 |
| Dy4–F5 | 2.259 | 1 | 0.412 | 1.22 | 1.04 |
| Dy4–F6 | 2.259 | 1 | 0.411 | 1.22 | 1.04 |
| Dy4–F7 | 2.260 | 1 | 0.412 | 1.22 | 1.04 |
| Dy4–F8 | 2.260 | 1 | 0.412 | 1.22 | 1.04 |
| Dy5–F24 | 2.266 | 1 | 0.410 | 1.20 | 1.07 |
| Dy5–F1 | 2.266 | 1 | 0.411 | 1.20 | 1.07 |
| Dy3–F5 | 2.267 | 1 | 0.405 | 1.22 | 1.04 |
| Dy3–F6 | 2.267 | 1 | 0.405 | 1.22 | 1.04 |
| Dy1–F2 | 2.271 | 1 | 0.402 | 1.20 | 1.07 |
| Dy1–F18 | 2.271 | 1 | 0.402 | 1.20 | 1.07 |
| Dy6–F18 | 2.281 | 1 | 0.388 | 1.21 | 1.07 |
| Dy6–F2 | 2.281 | 1 | 0.388 | 1.21 | 1.07 |
| Dy1–F22 | 2.286 | 1 | 0.390 | 1.21 | 1.07 |
| Dy3–F22 | 2.290 | 1 | 0.382 | 1.24 | 1.05 |
| Dy2–F24 | 2.293 | 1 | 0.384 | 1.22 | 1.08 |
| Dy2–F1 | 2.294 | 1 | 0.383 | 1.22 | 1.08 |
| Dy3–F2 | 2.295 | 1 | 0.380 | 1.22 | 1.08 |
| Dy3–F18 | 2.296 | 1 | 0.379 | 1.22 | 1.08 |
| Dy6–F8 | 2.296 | 1 | 0.377 | 1.22 | 1.08 |
| Dy6–F7 | 2.297 | 1 | 0.377 | 1.22 | 1.08 |
| Dy5–F6 | 2.299 | 1 | 0.376 | 1.22 | 1.08 |
| Dy5–F5 | 2.300 | 1 | 0.375 | 1.22 | 1.08 |
| Dy4–F24 | 2.306 | 1 | 0.370 | 1.22 | 1.08 |
| Dy4–F1 | 2.307 | 1 | 0.370 | 1.22 | 1.08 |
| Dy2–F21 | 2.312 | 1 | 0.366 | 1.23 | 1.09 |
| Dy6–F9 | 2.342 | 1 | 0.336 | 1.24 | 1.10 |
| Dy3–F10 | 2.349 | 1 | 0.333 | 1.24 | 1.10 |
| Dy4–F21 | 2.349 | 1 | 0.332 | 1.24 | 1.10 |
| Dy4–F21 | 2.350 | 1 | 0.323 | 1.25 | 1.10 |
| Dy5–F10 | 2.356 | 1 | 0.325 | 1.25 | 1.11 |
| Dy1–F26 | 2.361 | 1 | 0.316 | 1.25 | 1.11 |
| Dy4–F9 | 2.361 | 1 | 0.323 | 1.25 | 1.11 |
| Dy5–F10 | 2.370 | 1 | 0.311 | 1.26 | 1.11 |
| Dy2–F17 | 2.381 | 1 | 0.300 | 1.26 | 1.12 |
| Dy6–F9 | 2.381 | 1 | 0.304 | 1.26 | 1.12 |
| Dy2–F17 | 2.398 | 1 | 0.287 | 1.27 | 1.13 |
| Dy3–F22 | 2.399 | 1 | 0.287 | 1.27 | 1.13 |
| Dy1–F26 | 2.415 | 1 | 0.274 | 1.28 | 1.14 |
| Dy6–F23 | 2.420 | 1 | 0.250 | 1.31 | 1.11 |
| Dy5–F13 | 2.451 | 1 | 0.247 | 1.30 | 1.15 |
| Dy1–F16 | 2.538 | 1 | 0.194 | 1.35 | 1.19 |
| Dy1–F15 | 2.544 | 1 | 0.190 | 1.35 | 1.20 |
| Dy2–F19 | 2.547 | 1 | 0.189 | 1.35 | 1.20 |
| Dy2–F25 | 2.550 | 1 | 0.188 | 1.35 | 1.20 |

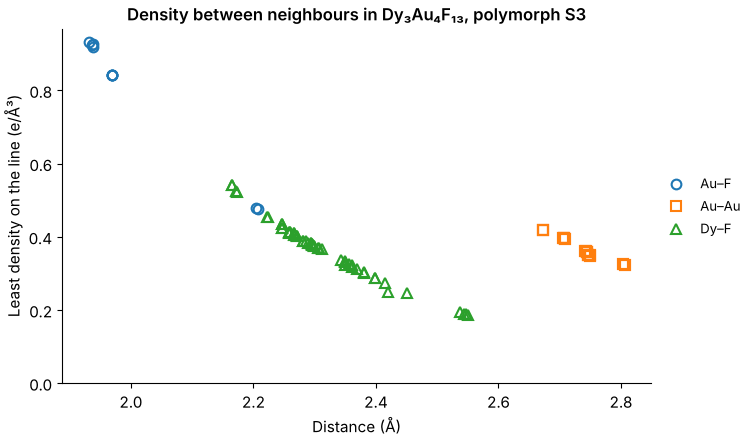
The least electron density on the straight line between each pair of neighbours, against their distance.

This is the density in e/Å³ along the densest contact of each pair of elements, against the share of the way from the first atom to the second.

| Share | Au–F, 1.93 Å | Au–Au, 2.67 Å | Dy–F, 2.17 Å |
| --- | --- | --- | --- |
| 0.15 | 95.8 | 24.5 | 65.7 |
| 0.20 | 27.3 | 10.3 | 19.4 |
| 0.25 | 12.8 | 4.72 | 7.92 |
| 0.30 | 6.8 | 2.19 | 4.29 |
| 0.35 | 3.62 | 1.11 | 2.45 |
| 0.40 | 2.02 | 0.652 | 1.4 |
| 0.45 | 1.27 | 0.466 | 0.836 |
| 0.50 | 0.974 | 0.419 | 0.589 |
| 0.55 | 0.947 | 0.472 | 0.547 |
| 0.60 | 1.14 | 0.662 | 0.676 |
| 0.65 | 1.58 | 1.12 | 1.02 |
| 0.70 | 2.37 | 2.19 | 1.69 |
| 0.75 | 3.71 | 4.7 | 2.93 |
| 0.80 | 5.84 | 10.3 | 5.12 |
| 0.85 | 8.78 | 24.4 | 8.59 |

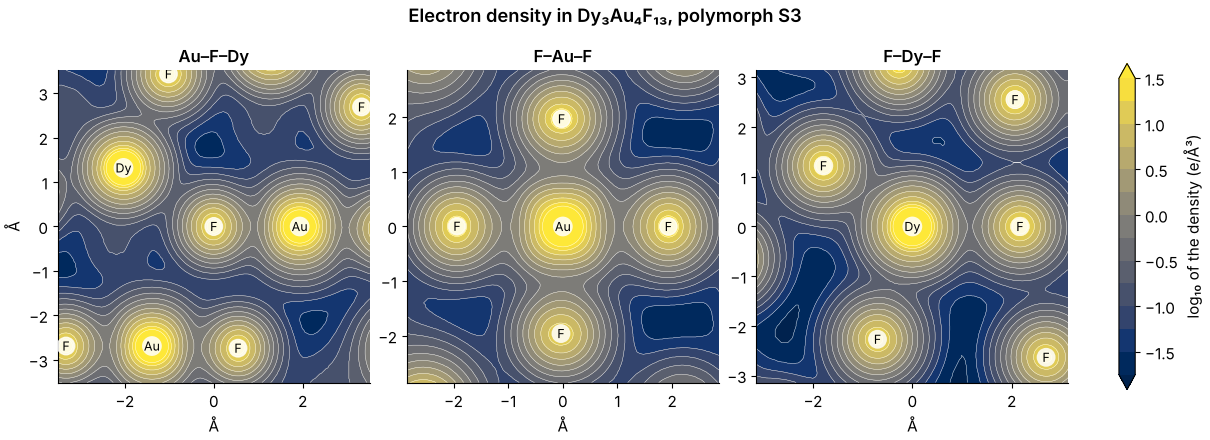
The density of all electrons in planes through Au–F–Dy, F–Au–F and F–Dy–F, with contours a quarter of a decade apart. Atoms within 0.35 Å of a plane are labelled.

The electron localisation function, ELF, is near 1 where electrons pair, 0.5 in a uniform gas, and near 0 between closed shells. It was found from the smooth valence orbitals on a grid of 28×40×120 points, so it is only qualitative near a nucleus, and means nothing inside the cores. These are its values along the same lines.

| Share | Au–F | Au–Au | Dy–F |
| --- | --- | --- | --- |
| 0.25 | 0.55 | 0.56 | 0.21 |
| 0.30 | 0.47 | 0.47 | 0.31 |
| 0.35 | 0.36 | 0.36 | 0.34 |
| 0.40 | 0.24 | 0.28 | 0.28 |
| 0.45 | 0.17 | 0.25 | 0.20 |
| 0.50 | 0.18 | 0.25 | 0.17 |
| 0.55 | 0.29 | 0.26 | 0.24 |
| 0.60 | 0.53 | 0.29 | 0.44 |
| 0.65 | 0.72 | 0.36 | 0.68 |
| 0.70 | 0.78 | 0.46 | 0.81 |
| 0.75 | 0.76 | 0.56 | 0.83 |

| Pair | Mean ELF where the density is least |
| --- | --- |
| Au–F | 0.20 |
| Au–Au | 0.23 |
| Dy–F | 0.14 |

Its maxima above 0.6 that lie over 0.45 Å from every nucleus mark bonding pairs, lone pairs, or the closed outer shell of an anion or a cation. One this close to a heavy atom can lie inside its core. In a void with almost no density the function is unreliable. Those over 0.5 Å beyond the nearest atom's covalent radius aren't listed. This is the highest beside each site.

| Nearest site | ELF | Fractional position | Distance (Å) | Next nearest | Its distance (Å) |
| --- | --- | --- | --- | --- | --- |
| F13 | 0.87 | 0.821 0.000 0.733 | 0.57 | Au1 | 2.10 |
| F23 | 0.87 | 0.643 0.400 0.275 | 0.55 | Au2 | 2.09 |
| F14 | 0.86 | 0.643 0.000 0.625 | 0.57 | Au1 | 2.15 |
| F19 | 0.86 | 0.321 0.250 0.658 | 0.57 | Au1 | 2.14 |
| F20 | 0.86 | 0.821 0.375 0.383 | 0.58 | Au2 | 2.17 |
| F16 | 0.86 | 0.107 0.750 0.333 | 0.57 | Au2 | 2.13 |
| F25 | 0.86 | 0.321 0.625 0.658 | 0.58 | Au1 | 2.21 |
| F15 | 0.86 | 0.107 0.125 0.333 | 0.58 | Au2 | 2.19 |
| F4 | 0.85 | 0.536 0.775 0.800 | 0.55 | F13 | 2.22 |
| F12 | 0.85 | 0.536 0.100 0.800 | 0.56 | F13 | 2.19 |
| F1 | 0.85 | 0.821 0.275 0.850 | 0.55 | F12 | 2.11 |
| F24 | 0.85 | 0.821 0.600 0.850 | 0.57 | F4 | 2.13 |
| F26 | 0.85 | 0.679 0.025 0.267 | 0.56 | Dy1 | 2.34 |
| F17 | 0.85 | 0.750 0.525 0.733 | 0.56 | Au3 | 2.27 |
| F2 | 0.85 | 0.607 0.100 0.158 | 0.54 | F11 | 2.10 |
| F8 | 0.85 | 0.571 0.600 0.025 | 0.55 | F5 | 2.15 |
| F7 | 0.85 | 0.571 0.275 0.025 | 0.54 | F6 | 2.13 |
| F18 | 0.84 | 0.607 0.775 0.158 | 0.52 | F3 | 2.07 |
| F11 | 0.84 | 0.107 0.300 0.200 | 0.56 | Dy6 | 2.29 |
| F6 | 0.84 | 0.071 0.100 0.983 | 0.52 | F7 | 2.20 |
| F5 | 0.84 | 0.071 0.800 0.983 | 0.57 | F8 | 2.25 |
| F3 | 0.84 | 0.107 0.600 0.192 | 0.55 | F18 | 2.18 |
| F9 | 0.84 | 0.179 0.525 0.083 | 0.56 | F18 | 2.33 |
| F21 | 0.84 | 0.464 0.525 0.908 | 0.56 | Dy2 | 2.37 |
| F22 | 0.84 | 0.000 0.025 0.092 | 0.57 | F7 | 2.26 |
| F10 | 0.84 | 0.643 0.025 0.925 | 0.56 | F6 | 2.37 |
| Au1 | 0.69 | 0.286 0.000 0.667 | 0.53 | F19 | 1.62 |
| Au2 | 0.69 | 0.286 0.500 0.308 | 0.56 | F23 | 1.58 |
| Au3 | 0.65 | 0.750 0.450 0.642 | 0.49 | F17 | 1.72 |
| Au4 | 0.64 | 0.107 0.950 0.483 | 0.49 | Au5 | 2.35 |
| Au7 | 0.64 | 0.643 0.950 0.367 | 0.49 | F26 | 1.82 |
| Au6 | 0.64 | 0.714 0.625 0.508 | 0.47 | Au3 | 2.35 |
| Au5 | 0.64 | 0.714 0.125 0.492 | 0.50 | Au7 | 2.28 |
| Au8 | 0.64 | 0.357 0.450 0.525 | 0.52 | Au3 | 2.29 |

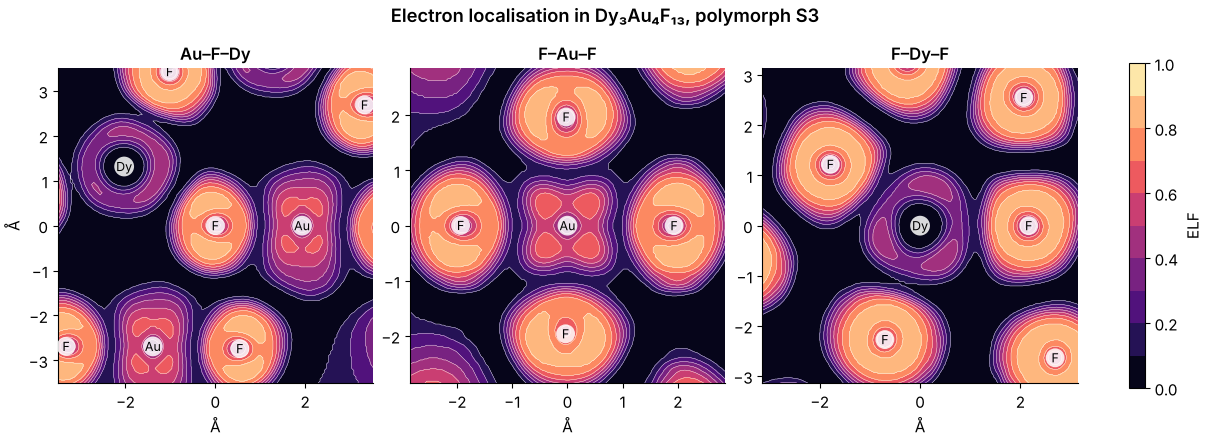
The electron localisation function of the valence electrons in planes through Au–F–Dy, F–Au–F and F–Dy–F. Atoms within 0.35 Å of a plane are labelled, and values inside their cores mean nothing. Any specks or ragged edges where the density is low are numerical noise.

VASP averages an electron's electrostatic energy in the smooth density over a small sphere round each nucleus. Between atoms of one element, a lower energy tends to bind the core electrons more tightly. It isn't a core level, which also feels exchange and correlation, and the true shape of the atom's own shells inside its sphere. So calculated core levels can split by more or less. These are VASP's values in eV, with the atoms in order of atomic number.

```
 average (electrostatic) potential at core
       1-118.2565       2-118.2715       3-117.7785       4-117.7102       5-118.3137
       6-118.3155       7-118.3449       8-118.3466       9-117.8275      10-117.9205
      11-117.7778      12-117.7105      13-119.4292      14-119.7527      15-119.9774
      16-119.9752      17-118.8172      18-118.2702      19-119.9859      20-119.7520
      21-118.1786      22-118.2056      23-119.4169      24-118.2582      25-119.9878
      26-118.7996      27 -37.8827      28 -37.9321      29 -37.5149      30 -37.5882
      31 -37.5366      32 -37.5074      33 -98.3454      34 -98.3390      35 -96.3005
      36 -96.5035      37 -96.6053      38 -96.6039      39 -96.3057      40 -96.5069
```

| Site | Energy at the core (eV) | Below the element's mean (eV) | Madelung potential of the Bader charges (V) | Of the nominal charges (V) |
| --- | --- | --- | --- | --- |
| Dy1 | -37.883 | +0.22 | -22.56 | -35.19 |
| Dy2 | -37.932 | +0.27 | -22.28 | -34.91 |
| Dy3 | -37.515 | -0.15 | -22.75 | -37.19 |
| Dy4 | -37.588 | -0.07 | -22.72 | -37.14 |
| Dy5 | -37.537 | -0.12 | -22.57 | -37.46 |
| Dy6 | -37.507 | -0.15 | -22.96 | -37.78 |
| Au1 | -98.345 | +1.41 | -15.44 | -15.11 |
| Au2 | -98.339 | +1.40 | -15.69 | -15.37 |
| Au3 | -96.300 | -0.64 | -3.92 | +3.07 |
| Au4 | -96.504 | -0.44 | +1.43 | +14.79 |
| Au5 | -96.605 | -0.33 | +1.33 | +15.13 |
| Au6 | -96.604 | -0.33 | +1.32 | +15.12 |
| Au7 | -96.306 | -0.63 | -3.93 | +3.04 |
| Au8 | -96.507 | -0.43 | +1.44 | +14.81 |
| F1 | -118.257 | -0.41 | +7.82 | +2.92 |
| F2 | -118.272 | -0.40 | +7.90 | +3.00 |
| F3 | -117.778 | -0.89 | +7.12 | +1.83 |
| F4 | -117.710 | -0.96 | +6.98 | +1.60 |
| F5 | -118.314 | -0.35 | +8.01 | +2.84 |
| F6 | -118.316 | -0.35 | +8.01 | +2.85 |
| F7 | -118.345 | -0.32 | +7.99 | +2.81 |
| F8 | -118.347 | -0.32 | +7.99 | +2.81 |
| F9 | -117.828 | -0.84 | +7.30 | +1.57 |
| F10 | -117.921 | -0.75 | +7.30 | +1.61 |
| F11 | -117.778 | -0.89 | +7.11 | +1.82 |
| F12 | -117.710 | -0.96 | +6.98 | +1.59 |
| F13 | -119.429 | +0.76 | +5.13 | +0.83 |
| F14 | -119.753 | +1.08 | +7.35 | +17.76 |
| F15 | -119.977 | +1.31 | +6.46 | +10.25 |
| F16 | -119.975 | +1.31 | +6.47 | +10.23 |
| F17 | -118.817 | +0.15 | +6.07 | +6.00 |
| F18 | -118.270 | -0.40 | +7.90 | +3.00 |
| F19 | -119.986 | +1.32 | +6.52 | +10.34 |
| F20 | -119.752 | +1.08 | +7.33 | +17.63 |
| F21 | -118.179 | -0.49 | +7.61 | +2.43 |
| F22 | -118.206 | -0.46 | +7.66 | +2.54 |
| F23 | -119.417 | +0.75 | +5.45 | +1.07 |
| F24 | -118.258 | -0.41 | +7.82 | +2.93 |
| F25 | -119.988 | +1.32 | +6.52 | +10.34 |
| F26 | -118.800 | +0.13 | +6.14 | +6.09 |

The Madelung potentials are Ewald sums over point charges at the other nuclei. A higher one binds electrons more tightly, but it leaves out the atom's own charge and the shapes of its neighbours, so it need not follow small shifts. Their energy, E = ½ Σ qV, is -6.20 eV per atom with the Bader charges and -9.40 with the nominal ones.

## Thermal expansion and heat capacity of polymorph S3

The phonons here are calculated in the learned interatomic potential that was used for the structure search.

A harmonic crystal doesn't expand. A real one does because its frequencies change with strain, so that straining it can lower the phonons' free energy at the cost of some elastic energy. Two routes are taken. The first expands to first order about the static structure, which gives every direction. The second finds the least of the free energy over several volumes, which also gives the bulk modulus against temperature, but it keeps the static shape of the cell at each volume. Neither includes the change of frequency that the phonons' own amplitudes bring.

### Polymorph S3

The structure (P1, 40 atoms) was taken from DFT and relaxed again in the learned potential, since phonons need a structure at rest in the forces that are used. Its volume went from 13.402 to 13.610 Å³ per atom, a change of 1.6%, and the furthest that an atom moved within the cell was 0.216 Å. The conventional cell is then a = 4.282, b = 6.703 and c = 18.991 Å, with α = 90.0°, β = 93.0° and γ = 90.0°.

The force constants come from moving each of the 40 atoms of the primitive cell by ±0.02 Å along three axes, in a supercell of 3240 atoms whose shortest repeat is 36.6 Å. On a mesh of 14×10×4 wave vectors, which avoids Γ, the frequencies reach 18.67 THz and average 7.33 THz. As interpolated, the lowest is imaginary, at 0.54i THz, and the 0.05% of the modes that are imaginary or under 0.1 THz are left out of every sum.

The softest interpolated modes were calculated again in supercells that hold their wave vectors, which are given in the conventional cell's reciprocal axes.

| q | Atoms in the supercell | Lowest mode as interpolated (THz) | Calculated directly (THz) |
| --- | --- | --- | --- |
| (−1/2, 0, −1/2) | 80 | 0.59i | 0.65i |
| (−1/2, 0, 0) | 80 | 0.59i | 0.65i |

The mesh's modes are spread as follows, per atom of the crystal. Each mode is divided among the elements by their shares of its kinetic energy.

| Frequency (THz) | All | F | Dy | Au |
| --- | --- | --- | --- | --- |
| 0.00 to 0.62 | 0.0137 | 0.0007 | 0.0012 | 0.0118 |
| 0.62 to 1.24 | 0.1011 | 0.0043 | 0.0068 | 0.0900 |
| 1.24 to 1.87 | 0.1274 | 0.0180 | 0.0188 | 0.0905 |
| 1.87 to 2.49 | 0.1812 | 0.0260 | 0.0382 | 0.1170 |
| 2.49 to 3.11 | 0.1938 | 0.0518 | 0.0612 | 0.0808 |
| 3.11 to 3.73 | 0.1613 | 0.0286 | 0.0717 | 0.0610 |
| 3.73 to 4.36 | 0.1593 | 0.0439 | 0.0687 | 0.0466 |
| 4.36 to 4.98 | 0.1429 | 0.0735 | 0.0429 | 0.0264 |
| 4.98 to 5.60 | 0.1853 | 0.1103 | 0.0433 | 0.0317 |
| 5.60 to 6.22 | 0.1371 | 0.0930 | 0.0333 | 0.0107 |
| 6.22 to 6.85 | 0.1185 | 0.1017 | 0.0149 | 0.0019 |
| 6.85 to 7.47 | 0.1437 | 0.1301 | 0.0102 | 0.0034 |
| 7.47 to 8.09 | 0.1740 | 0.1608 | 0.0082 | 0.0050 |
| 8.09 to 8.71 | 0.1494 | 0.1406 | 0.0068 | 0.0020 |
| 8.71 to 9.34 | 0.1207 | 0.1151 | 0.0045 | 0.0011 |
| 9.34 to 9.96 | 0.1159 | 0.1112 | 0.0036 | 0.0011 |
| 9.96 to 10.58 | 0.1120 | 0.1081 | 0.0035 | 0.0004 |
| 10.58 to 11.20 | 0.1021 | 0.0990 | 0.0031 | 0.0001 |
| 11.20 to 11.83 | 0.0586 | 0.0570 | 0.0016 | 0.0000 |
| 11.83 to 12.45 | 0.0626 | 0.0611 | 0.0015 | 0.0000 |
| 12.45 to 13.07 | 0.0599 | 0.0583 | 0.0015 | 0.0001 |
| 13.07 to 13.69 | 0.0468 | 0.0457 | 0.0010 | 0.0000 |
| 13.69 to 14.32 | 0.0407 | 0.0395 | 0.0012 | 0.0001 |
| 14.32 to 14.94 | 0.0429 | 0.0417 | 0.0010 | 0.0001 |
| 14.94 to 15.56 | 0.0443 | 0.0434 | 0.0008 | 0.0002 |
| 15.56 to 16.18 | 0.0500 | 0.0490 | 0.0001 | 0.0009 |
| 16.18 to 16.81 | 0.0236 | 0.0205 | 0.0000 | 0.0030 |
| 16.81 to 17.43 | 0.0550 | 0.0496 | 0.0001 | 0.0053 |
| 17.43 to 18.05 | 0.0164 | 0.0163 | 0.0000 | 0.0001 |
| 18.05 to 18.67 | 0.0586 | 0.0513 | 0.0001 | 0.0072 |

#### Heat capacity and entropy

With x = hν/kT, a mode adds k·x²eˣ/(eˣ − 1)² to the heat capacity, k[x/(eˣ − 1) − ln(1 − e⁻ˣ)] to the entropy, and hν/2 + kT ln(1 − e⁻ˣ) to the free energy. These are averaged over the mesh, and given per atom. The mean square frequency is 73.87 THz², which corresponds to a Debye temperature of (h/k)·√(5⟨ν²⟩/3) = 533 K.

| T (K) | Free energy (meV) | Energy (meV) | Entropy (k) | Cv (k) | Cv (J/(g K)) |
| --- | --- | --- | --- | --- | --- |
| 0 | 45.46 | 45.46 | 0.0000 | 0.0000 | 0.0000 |
| 30 | 45.32 | 45.76 | 0.1696 | 0.3296 | 0.0360 |
| 40 | 45.13 | 46.12 | 0.2885 | 0.5054 | 0.0552 |
| 50 | 44.82 | 46.63 | 0.4200 | 0.6794 | 0.0742 |
| 75 | 43.54 | 48.54 | 0.7740 | 1.0858 | 0.1186 |
| 100 | 41.48 | 51.27 | 1.1356 | 1.4341 | 0.1566 |
| 125 | 38.65 | 54.68 | 1.4874 | 1.7187 | 0.1877 |
| 150 | 35.09 | 58.63 | 1.8216 | 1.9461 | 0.2126 |
| 200 | 25.90 | 67.77 | 2.4293 | 2.2690 | 0.2478 |
| 250 | 14.26 | 78.02 | 2.9592 | 2.4735 | 0.2702 |
| 300 | 0.49 | 88.98 | 3.4228 | 2.6070 | 0.2848 |
| 350 | −15.15 | 100.42 | 3.8319 | 2.6974 | 0.2946 |
| 400 | −32.46 | 112.19 | 4.1965 | 2.7606 | 0.3016 |
| 450 | −51.26 | 124.18 | 4.5244 | 2.8064 | 0.3065 |
| 500 | −71.41 | 136.35 | 4.8219 | 2.8404 | 0.3103 |
| 600 | −115.27 | 161.04 | 5.3442 | 2.8863 | 0.3153 |
| 700 | −163.30 | 186.05 | 5.7915 | 2.9150 | 0.3184 |
| 800 | −214.93 | 211.26 | 6.1820 | 2.9340 | 0.3205 |
| 900 | −269.72 | 236.60 | 6.5284 | 2.9473 | 0.3219 |
| 1000 | −327.34 | 262.04 | 6.8395 | 2.9568 | 0.3230 |

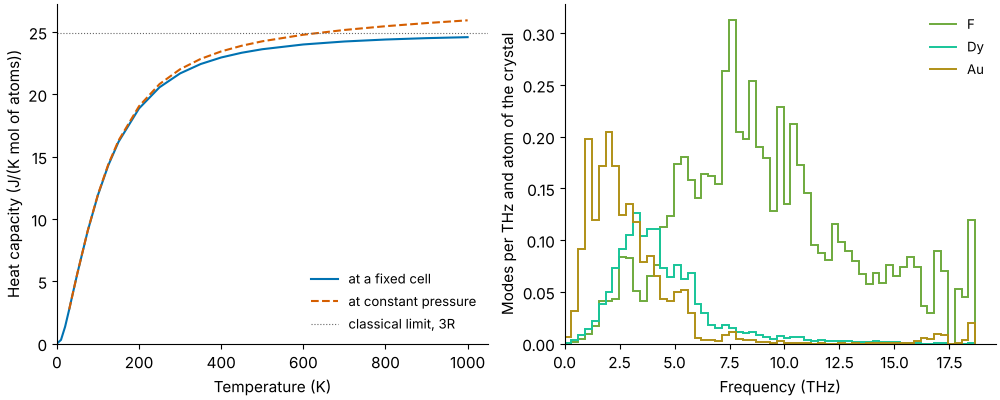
The lattice's heat capacity in S3 (left), and the density of the phonons from which it comes, divided among the elements by their shares of each mode's kinetic energy (right).

#### Stiffness

The cell was strained by ±0.6% in each of the six Voigt directions, with shears as engineering strains, and its atoms were relaxed each time. x, y and z are the Cartesian axes in which the conventional cell's unit vectors are a = (−1.000, 0.000, −0.006), b = (0.000, 1.000, 0.000), c = (0.059, 0.000, −0.998). Stresses are in GPa, and positive in tension.

| Strain | xx | yy | zz | yz | xz | xy | Energy (meV/atom) | Largest shift (Å) |
| --- | --- | --- | --- | --- | --- | --- | --- | --- |
| +xx | 0.848 | 0.325 | 0.354 | 0.000 | −0.006 | 0.000 | 0.218 | 0.018 |
| −xx | −0.893 | −0.350 | −0.370 | 0.000 | 0.007 | 0.000 | 0.226 | 0.018 |
| +yy | 0.327 | 1.050 | 0.349 | 0.000 | 0.007 | 0.000 | 0.270 | 0.013 |
| −yy | −0.348 | −1.100 | −0.372 | 0.000 | −0.007 | 0.000 | 0.278 | 0.013 |
| +zz | 0.353 | 0.352 | 0.765 | 0.000 | −0.006 | 0.000 | 0.199 | 0.017 |
| −zz | −0.371 | −0.369 | −0.807 | 0.000 | 0.005 | 0.000 | 0.206 | 0.017 |
| +yz | −0.001 | −0.003 | −0.002 | 0.170 | 0.001 | −0.028 | 0.046 | 0.019 |
| −yz | −0.001 | −0.003 | −0.002 | −0.170 | 0.001 | 0.028 | 0.046 | 0.019 |
| +xz | −0.007 | 0.004 | −0.009 | 0.000 | 0.147 | 0.000 | 0.037 | 0.034 |
| −xz | 0.005 | −0.010 | 0.002 | 0.000 | −0.146 | 0.000 | 0.040 | 0.034 |
| +xy | −0.003 | −0.001 | −0.001 | −0.028 | 0.000 | 0.272 | 0.072 | 0.014 |
| −xy | −0.003 | −0.001 | −0.001 | 0.028 | 0.000 | −0.272 | 0.072 | 0.014 |

Each column of the stiffness is the difference between two such stresses over 0.012. So C₁₁ = (0.848 − (−0.893))/0.012 = 145.1 GPa. Making the matrix symmetric and giving it the relaxed structure's symmetry changes no entry by more than 0.1 GPa.

| C (GPa) | xx | yy | zz | yz | xz | xy |
| --- | --- | --- | --- | --- | --- | --- |
| xx | 145.1 | 56.3 | 60.3 | 0.0 | −1.0 | 0.0 |
| yy | 56.3 | 179.1 | 60.1 | 0.0 | 1.2 | 0.0 |
| zz | 60.3 | 60.1 | 131.0 | 0.0 | −0.9 | 0.0 |
| yz | 0.0 | 0.0 | 0.0 | 28.4 | 0.0 | −4.7 |
| xz | −1.0 | 1.2 | −0.9 | 0.0 | 24.4 | 0.0 |
| xy | 0.0 | 0.0 | 0.0 | −4.7 | 0.0 | 45.3 |

Its least eigenvalue is 24.3 GPa, so it resists every strain. Its inverse is the compliance S, and one over the sum of S's upper left nine entries is the static bulk modulus under even pressure, 88.7 GPa.

#### Grüneisen parameters

The force constants were calculated again in each of the twelve strained cells. A mode with eigenvector e and angular frequency ω then has γᵢ = −⟨e|∂D/∂εᵢ|e⟩/(2ω²) = −∂ln ω/∂εᵢ, where D is the dynamical matrix, and its volume parameter is the mean of γ along x, y and z. The optical modes at Γ are these. Each tensor is given the relaxed structure's symmetry, since a supercell can have less. Modes within 0.005 THz share their mean. No separate long-range electric term is added to the phonons, so the splitting of longitudinal from transverse optical modes is missing at Γ and rough near it.

| Mode | THz | Mostly | γ xx | γ yy | γ zz | γ volume |
| --- | --- | --- | --- | --- | --- | --- |
| 4 | 0.64 | Au 68% | 1.01 | 4.63 | 4.70 | 3.45 |
| 5 | 0.68 | Au 62% | 0.90 | 3.23 | 1.36 | 1.83 |
| 6 | 1.05 | Au 50% | 2.67 | 1.46 | 2.53 | 2.22 |
| 7 | 1.17 | Au 99% | −3.32 | −1.05 | −2.93 | −2.43 |
| 8 | 1.27 | Au 40% | 0.38 | 1.89 | 1.88 | 1.38 |
| 9 | 1.57 | Au 50% | 2.49 | 1.37 | 4.56 | 2.81 |
| 10 | 1.67 | Au 86% | 1.40 | 1.40 | 3.13 | 1.98 |
| 11 | 1.70 | Au 63% | 2.17 | 1.31 | 2.69 | 2.05 |
| 12 | 1.84 | Au 87% | 0.56 | 0.45 | 2.65 | 1.22 |
| 13 | 1.88 | Au 98% | 3.11 | 2.52 | 1.15 | 2.26 |
| 14 | 1.95 | Au 99% | 6.66 | 7.06 | 3.62 | 5.78 |
| 15 | 2.04 | Au 49% | 0.09 | 3.02 | 1.42 | 1.51 |
| 16 | 2.12 | Au 46% | 2.64 | 0.24 | 2.00 | 1.63 |
| 17 | 2.26 | Dy 58% | 2.02 | 0.64 | 1.42 | 1.36 |
| 18 | 2.31 | Au 90% | 1.65 | 2.37 | 2.97 | 2.33 |
| 19 | 2.33 | Dy 54% | 3.11 | 0.63 | 1.62 | 1.79 |
| 20 | 2.55 | Au 94% | 2.86 | 0.91 | 0.19 | 1.32 |
| 21 | 2.57 | Au 92% | 2.74 | 1.65 | 2.21 | 2.20 |
| 22 | 2.58 | Dy 76% | 2.56 | −0.11 | 1.31 | 1.25 |
| 23 | 2.70 | Au 36% | 0.08 | 3.35 | 1.56 | 1.66 |
| 24 | 2.78 | Au 77% | 2.21 | 1.07 | 1.12 | 1.47 |
| 25 | 2.84 | F 80% | 1.02 | 0.80 | −0.71 | 0.37 |
| 26 | 2.99 | Au 65% | 2.15 | 1.48 | 1.89 | 1.84 |
| 27 | 3.08 | Au 73% | 3.58 | 2.48 | 0.20 | 2.09 |
| 28 | 3.11 | Dy 78% | 0.56 | 0.99 | 1.13 | 0.89 |
| 29 | 3.22 | F 69% | 1.49 | 1.23 | 0.18 | 0.96 |
| 30 | 3.44 | Dy 80% | 0.25 | 1.41 | 1.12 | 0.93 |
| 31 | 3.44 | Dy 62% | 0.25 | 1.41 | 1.12 | 0.93 |
| 32 | 3.53 | Dy 68% | 0.10 | 0.93 | 1.77 | 0.94 |
| 33 | 3.74 | F 77% | −0.24 | −0.94 | 0.30 | −0.30 |
| 34 | 3.94 | Dy 61% | 0.78 | 0.67 | 1.52 | 0.99 |
| 35 | 4.06 | Au 87% | 3.16 | 1.47 | 1.25 | 1.96 |
| 36 | 4.19 | Au 68% | 1.99 | 1.29 | 2.07 | 1.78 |
| 37 | 4.28 | Dy 62% | 1.07 | 0.83 | 1.67 | 1.19 |
| 38 | 4.34 | F 64% | −0.06 | 0.38 | 0.15 | 0.16 |
| 39 | 4.40 | F 54% | 2.49 | 0.59 | 0.47 | 1.18 |
| 40 | 4.54 | Au 97% | 1.92 | 1.73 | 2.98 | 2.21 |
| 41 | 4.71 | F 58% | 0.53 | 0.86 | 0.50 | 0.63 |
| 42 | 4.92 | Au 88% | 3.99 | 2.29 | 1.12 | 2.47 |
| 43 | 4.93 | F 77% | 0.95 | 0.71 | 1.38 | 1.01 |
| 44 | 5.05 | F 76% | 0.20 | 0.97 | 0.73 | 0.63 |
| 45 | 5.20 | F 88% | −0.07 | 1.71 | 0.70 | 0.78 |
| 46 | 5.21 | Dy 62% | 0.49 | 0.77 | 2.26 | 1.17 |
| 47 | 5.31 | Au 84% | 1.16 | 1.65 | 3.05 | 1.95 |
| 48 | 5.59 | F 84% | 2.57 | 1.19 | 4.49 | 2.75 |
| 49 | 5.61 | F 59% | 1.76 | 0.63 | 3.83 | 2.07 |
| 50 | 5.63 | F 93% | −0.21 | 0.27 | −0.79 | −0.24 |
| 51 | 5.71 | F 84% | 0.17 | 0.97 | −0.24 | 0.30 |
| 52 | 5.75 | Dy 50% | 1.17 | 0.58 | 2.79 | 1.51 |
| 53 | 5.78 | F 86% | −0.03 | 1.05 | 0.23 | 0.42 |
| 54 | 5.93 | F 86% | −0.01 | 1.30 | 0.82 | 0.70 |
| 55 | 6.04 | F 82% | 0.32 | 0.42 | 0.54 | 0.43 |
| 56 | 6.22 | F 75% | −0.31 | 0.78 | 0.81 | 0.43 |
| 57 | 6.33 | F 89% | 1.40 | 1.19 | 1.09 | 1.23 |
| 58 | 6.40 | F 74% | 0.07 | 1.27 | 0.44 | 0.59 |
| 59 | 6.52 | F 92% | 3.78 | 0.82 | 0.93 | 1.84 |
| 60 | 6.58 | F 87% | 2.53 | 0.70 | 1.00 | 1.41 |
| 61 | 6.65 | F 89% | 1.41 | 1.01 | 0.89 | 1.10 |
| 62 | 6.66 | F 89% | 1.41 | 1.01 | 0.89 | 1.10 |
| 63 | 6.71 | F 84% | 0.02 | 1.24 | 0.65 | 0.64 |
| 64 | 7.07 | F 91% | 2.37 | 0.75 | 1.83 | 1.65 |
| 65 | 7.24 | F 93% | 0.43 | 1.27 | 0.26 | 0.65 |
| 66 | 7.26 | F 88% | 2.62 | 1.90 | 2.79 | 2.44 |
| 67 | 7.46 | F 93% | 1.83 | 0.64 | 1.69 | 1.39 |
| 68 | 7.53 | F 82% | 1.59 | 0.82 | 1.45 | 1.29 |
| 69 | 7.54 | F 92% | −0.07 | 0.61 | −0.09 | 0.15 |
| 70 | 7.58 | F 92% | 0.01 | 0.60 | −0.01 | 0.20 |
| 71 | 7.68 | F 92% | 2.24 | 1.99 | 4.01 | 2.74 |
| 72 | 8.06 | F 94% | 0.31 | 2.30 | 1.06 | 1.22 |
| 73 | 8.09 | F 91% | 0.63 | 3.31 | 1.18 | 1.71 |
| 74 | 8.17 | F 95% | 2.54 | 0.67 | 2.18 | 1.80 |
| 75 | 8.38 | F 97% | 1.76 | 0.85 | 2.98 | 1.86 |
| 76 | 8.50 | F 86% | 0.67 | 1.04 | 0.41 | 0.71 |
| 77 | 8.59 | F 97% | 1.65 | 0.36 | 1.79 | 1.27 |
| 78 | 8.68 | F 88% | 0.65 | 1.05 | 0.40 | 0.70 |
| 79 | 8.93 | F 96% | 0.40 | 1.17 | 0.60 | 0.72 |
| 80 | 8.99 | F 98% | 1.19 | 0.86 | 2.36 | 1.47 |
| 81 | 9.06 | F 94% | 1.45 | 1.24 | 1.03 | 1.24 |
| 82 | 9.06 | F 94% | 1.45 | 1.24 | 1.03 | 1.24 |
| 83 | 9.18 | F 97% | 2.75 | 1.22 | 1.38 | 1.78 |
| 84 | 9.29 | F 94% | 2.96 | 1.68 | 1.39 | 2.01 |
| 85 | 9.45 | F 97% | 1.97 | 1.25 | 1.30 | 1.51 |
| 86 | 9.58 | F 95% | 0.81 | 0.56 | 0.87 | 0.74 |
| 87 | 9.72 | F 96% | 0.99 | 1.69 | 1.24 | 1.31 |
| 88 | 9.81 | F 96% | 1.39 | 0.92 | 0.96 | 1.09 |
| 89 | 9.94 | F 96% | 1.31 | 0.77 | 0.74 | 0.94 |
| 90 | 10.07 | F 97% | 2.09 | 0.42 | 1.31 | 1.27 |
| 91 | 10.15 | F 97% | 0.67 | 1.61 | 1.06 | 1.11 |
| 92 | 10.33 | F 99% | 0.61 | 1.26 | 0.71 | 0.86 |
| 93 | 10.40 | F 96% | 2.36 | 0.82 | 0.92 | 1.37 |
| 94 | 10.69 | F 96% | 0.74 | 2.66 | 0.97 | 1.46 |
| 95 | 10.74 | F 94% | 1.65 | 0.54 | 0.65 | 0.94 |
| 96 | 10.78 | F 96% | 0.74 | 2.61 | 1.03 | 1.46 |
| 97 | 10.94 | F 96% | 1.11 | 1.22 | 1.75 | 1.36 |
| 98 | 10.98 | F 97% | 1.11 | 1.19 | 1.16 | 1.15 |
| 99 | 11.19 | F 98% | 0.91 | 1.03 | 0.98 | 0.97 |
| 100 | 11.50 | F 93% | 1.03 | 1.32 | 1.34 | 1.23 |
| 101 | 11.73 | F 100% | 0.87 | 1.83 | 1.21 | 1.30 |
| 102 | 12.13 | F 97% | 1.58 | 0.84 | 0.93 | 1.11 |
| 103 | 12.28 | F 96% | 0.85 | 0.68 | 0.42 | 0.65 |
| 104 | 12.28 | F 96% | 1.26 | 0.42 | 1.08 | 0.92 |
| 105 | 12.44 | F 97% | 1.10 | 1.99 | 1.15 | 1.41 |
| 106 | 12.99 | F 97% | 1.03 | 1.76 | 1.07 | 1.29 |
| 107 | 13.36 | F 97% | 0.96 | 2.50 | 0.75 | 1.41 |
| 108 | 13.50 | F 99% | 1.09 | 2.74 | 0.76 | 1.53 |
| 109 | 13.87 | F 99% | 0.57 | 1.89 | 0.51 | 0.99 |
| 110 | 14.83 | F 99% | 0.66 | 2.19 | 0.60 | 1.15 |
| 111 | 15.51 | F 99% | 0.66 | 2.08 | 0.57 | 1.10 |
| 112 | 15.72 | F 99% | 0.68 | 1.75 | 0.64 | 1.02 |
| 113 | 16.20 | F 100% | −0.17 | 1.38 | −0.30 | 0.30 |
| 114 | 16.34 | F 82% | −0.01 | 1.02 | −0.04 | 0.32 |
| 115 | 16.35 | F 82% | −0.11 | 0.97 | −0.09 | 0.26 |
| 116 | 16.41 | F 99% | −0.13 | 1.46 | −0.15 | 0.39 |
| 117 | 17.03 | F 98% | 0.07 | 0.20 | −0.15 | 0.04 |
| 118 | 17.90 | F 99% | −0.06 | −0.08 | 0.16 | 0.01 |
| 119 | 18.33 | F 85% | 0.00 | 0.11 | 0.17 | 0.09 |
| 120 | 18.61 | F 85% | 0.17 | 0.06 | 0.40 | 0.21 |

Over the whole mesh, with the branches numbered by frequency at each wave vector:

| Branch | Range (THz) | Mean γ | Its standard deviation | Heat capacity at 300 K (k) | Mostly |
| --- | --- | --- | --- | --- | --- |
| 1 | 0.54i to 0.92 | 6.55 | 14.18 | 0.942 | Au 94% |
| 2 | 0.27 to 0.98 | 0.78 | 1.40 | 0.998 | Au 91% |
| 3 | 0.48 to 1.19 | 0.17 | 1.53 | 0.998 | Au 87% |
| 4 | 0.62 to 1.26 | −0.02 | 1.39 | 0.997 | Au 88% |
| 5 | 0.74 to 1.59 | 1.08 | 0.92 | 0.997 | Au 82% |
| 6 | 1.05 to 1.69 | 1.57 | 0.89 | 0.996 | Au 78% |
| 7 | 1.17 to 1.80 | 2.16 | 1.11 | 0.995 | Au 74% |
| 8 | 1.20 to 1.85 | 2.17 | 0.52 | 0.994 | Au 67% |
| 9 | 1.38 to 1.96 | 2.20 | 0.60 | 0.993 | Au 69% |
| 10 | 1.50 to 2.02 | 1.92 | 0.56 | 0.993 | Au 64% |
| 11 | 1.66 to 2.12 | 2.23 | 0.79 | 0.992 | Au 69% |
| 12 | 1.78 to 2.18 | 1.97 | 0.38 | 0.991 | Au 69% |
| 13 | 1.88 to 2.29 | 2.01 | 0.80 | 0.991 | Au 67% |
| 14 | 1.94 to 2.49 | 1.83 | 0.58 | 0.990 | Au 63% |
| 15 | 2.02 to 2.59 | 1.91 | 0.59 | 0.989 | Au 63% |
| 16 | 2.14 to 2.72 | 1.90 | 0.41 | 0.988 | Au 61% |
| 17 | 2.21 to 2.79 | 1.66 | 0.50 | 0.987 | Au 49% |
| 18 | 2.29 to 2.84 | 1.59 | 0.40 | 0.986 | Au 43% |
| 19 | 2.35 to 2.96 | 1.52 | 0.35 | 0.986 | Au 41% |
| 20 | 2.46 to 3.04 | 1.47 | 0.35 | 0.984 | Au 42% |
| 21 | 2.57 to 3.07 | 1.32 | 0.18 | 0.983 | Au 49% |
| 22 | 2.61 to 3.13 | 1.34 | 0.21 | 0.983 | Dy 36% |
| 23 | 2.69 to 3.22 | 1.46 | 0.30 | 0.982 | Au 48% |
| 24 | 2.78 to 3.25 | 1.50 | 0.34 | 0.981 | Au 51% |
| 25 | 2.83 to 3.31 | 1.51 | 0.29 | 0.980 | Dy 42% |
| 26 | 2.86 to 3.40 | 1.57 | 0.34 | 0.979 | Dy 42% |
| 27 | 2.96 to 3.49 | 1.57 | 0.39 | 0.978 | Dy 42% |
| 28 | 3.03 to 3.56 | 1.68 | 0.47 | 0.977 | Au 43% |
| 29 | 3.13 to 3.61 | 1.72 | 0.53 | 0.976 | Au 39% |
| 30 | 3.25 to 3.69 | 1.42 | 0.47 | 0.974 | Dy 52% |
| 31 | 3.39 to 3.85 | 1.69 | 0.65 | 0.972 | Dy 48% |
| 32 | 3.44 to 3.88 | 1.63 | 0.80 | 0.971 | Dy 42% |
| 33 | 3.71 to 3.96 | 1.25 | 0.69 | 0.969 | Dy 41% |
| 34 | 3.81 to 4.06 | 1.46 | 0.39 | 0.968 | Dy 46% |
| 35 | 3.89 to 4.20 | 1.37 | 0.34 | 0.966 | Dy 49% |
| 36 | 4.02 to 4.25 | 1.30 | 0.44 | 0.964 | Dy 45% |
| 37 | 4.16 to 4.37 | 1.30 | 0.49 | 0.962 | Dy 41% |
| 38 | 4.24 to 4.44 | 1.32 | 0.45 | 0.961 | F 41% |
| 39 | 4.34 to 4.55 | 1.20 | 0.53 | 0.959 | F 45% |
| 40 | 4.44 to 4.66 | 1.15 | 0.53 | 0.957 | F 51% |
| 41 | 4.52 to 4.75 | 1.03 | 0.38 | 0.955 | F 56% |
| 42 | 4.67 to 4.92 | 1.09 | 0.45 | 0.952 | F 53% |
| 43 | 4.77 to 5.07 | 1.12 | 0.56 | 0.950 | F 52% |
| 44 | 4.90 to 5.11 | 1.08 | 0.55 | 0.948 | F 59% |
| 45 | 5.00 to 5.22 | 1.00 | 0.41 | 0.946 | F 58% |
| 46 | 5.10 to 5.27 | 1.01 | 0.50 | 0.945 | F 57% |
| 47 | 5.14 to 5.37 | 0.99 | 0.61 | 0.943 | F 58% |
| 48 | 5.20 to 5.58 | 1.17 | 0.62 | 0.941 | F 64% |
| 49 | 5.34 to 5.60 | 1.23 | 0.62 | 0.939 | F 59% |
| 50 | 5.43 to 5.63 | 1.03 | 0.42 | 0.937 | F 61% |
| 51 | 5.50 to 5.69 | 0.96 | 0.41 | 0.936 | F 61% |
| 52 | 5.55 to 5.77 | 0.92 | 0.48 | 0.934 | F 57% |
| 53 | 5.70 to 5.88 | 0.84 | 0.46 | 0.932 | F 61% |
| 54 | 5.76 to 6.01 | 0.81 | 0.25 | 0.929 | F 71% |
| 55 | 5.85 to 6.14 | 0.85 | 0.19 | 0.927 | F 73% |
| 56 | 5.98 to 6.25 | 0.99 | 0.29 | 0.924 | F 79% |
| 57 | 6.13 to 6.37 | 1.05 | 0.27 | 0.921 | F 82% |
| 58 | 6.25 to 6.50 | 0.85 | 0.21 | 0.918 | F 83% |
| 59 | 6.39 to 6.57 | 0.94 | 0.31 | 0.914 | F 86% |
| 60 | 6.50 to 6.75 | 0.94 | 0.23 | 0.911 | F 88% |
| 61 | 6.65 to 6.98 | 1.03 | 0.19 | 0.907 | F 89% |
| 62 | 6.70 to 7.11 | 1.20 | 0.17 | 0.904 | F 89% |
| 63 | 6.72 to 7.19 | 1.13 | 0.15 | 0.901 | F 90% |
| 64 | 7.06 to 7.32 | 1.37 | 0.18 | 0.897 | F 91% |
| 65 | 7.16 to 7.40 | 1.07 | 0.34 | 0.894 | F 91% |
| 66 | 7.28 to 7.45 | 1.01 | 0.40 | 0.892 | F 91% |
| 67 | 7.38 to 7.54 | 1.05 | 0.42 | 0.889 | F 92% |
| 68 | 7.44 to 7.58 | 0.87 | 0.40 | 0.887 | F 92% |
| 69 | 7.51 to 7.68 | 0.94 | 0.35 | 0.886 | F 92% |
| 70 | 7.58 to 7.79 | 1.16 | 0.39 | 0.884 | F 92% |
| 71 | 7.65 to 7.87 | 1.54 | 0.48 | 0.881 | F 92% |
| 72 | 7.76 to 8.05 | 1.44 | 0.32 | 0.878 | F 93% |
| 73 | 7.82 to 8.09 | 1.26 | 0.39 | 0.875 | F 93% |
| 74 | 7.89 to 8.21 | 1.32 | 0.35 | 0.872 | F 93% |
| 75 | 8.05 to 8.37 | 1.39 | 0.24 | 0.868 | F 94% |
| 76 | 8.13 to 8.56 | 1.28 | 0.24 | 0.864 | F 94% |
| 77 | 8.27 to 8.60 | 1.36 | 0.20 | 0.861 | F 95% |
| 78 | 8.37 to 8.69 | 1.30 | 0.27 | 0.859 | F 94% |
| 79 | 8.46 to 8.89 | 1.29 | 0.21 | 0.856 | F 95% |
| 80 | 8.57 to 8.98 | 1.41 | 0.21 | 0.852 | F 94% |
| 81 | 8.69 to 9.04 | 1.48 | 0.18 | 0.849 | F 95% |
| 82 | 8.79 to 9.08 | 1.49 | 0.37 | 0.845 | F 95% |
| 83 | 8.81 to 9.18 | 1.67 | 0.31 | 0.843 | F 96% |
| 84 | 9.07 to 9.29 | 1.59 | 0.21 | 0.838 | F 96% |
| 85 | 9.21 to 9.54 | 1.51 | 0.19 | 0.832 | F 96% |
| 86 | 9.28 to 9.73 | 1.47 | 0.20 | 0.828 | F 96% |
| 87 | 9.57 to 9.85 | 1.28 | 0.23 | 0.821 | F 96% |
| 88 | 9.73 to 9.90 | 1.14 | 0.21 | 0.818 | F 96% |
| 89 | 9.83 to 10.02 | 1.15 | 0.18 | 0.814 | F 96% |
| 90 | 9.89 to 10.22 | 1.19 | 0.12 | 0.810 | F 95% |
| 91 | 10.12 to 10.33 | 1.14 | 0.12 | 0.804 | F 96% |
| 92 | 10.27 to 10.45 | 1.10 | 0.08 | 0.799 | F 97% |
| 93 | 10.37 to 10.55 | 1.07 | 0.10 | 0.796 | F 97% |
| 94 | 10.43 to 10.66 | 1.06 | 0.09 | 0.792 | F 96% |
| 95 | 10.67 to 10.84 | 1.05 | 0.14 | 0.786 | F 96% |
| 96 | 10.79 to 10.97 | 1.05 | 0.10 | 0.782 | F 97% |
| 97 | 10.94 to 11.12 | 1.07 | 0.14 | 0.776 | F 97% |
| 98 | 11.01 to 11.29 | 1.08 | 0.11 | 0.771 | F 98% |
| 99 | 11.21 to 11.60 | 1.13 | 0.09 | 0.763 | F 98% |
| 100 | 11.51 to 11.88 | 1.20 | 0.17 | 0.752 | F 96% |
| 101 | 11.75 to 12.52 | 1.23 | 0.18 | 0.741 | F 98% |
| 102 | 11.93 to 12.73 | 1.13 | 0.17 | 0.732 | F 98% |
| 103 | 12.17 to 12.85 | 1.09 | 0.18 | 0.725 | F 98% |
| 104 | 12.31 to 13.04 | 1.11 | 0.18 | 0.717 | F 97% |
| 105 | 12.51 to 13.17 | 1.26 | 0.11 | 0.709 | F 98% |
| 106 | 12.84 to 13.48 | 1.32 | 0.11 | 0.699 | F 98% |
| 107 | 13.34 to 13.93 | 1.30 | 0.10 | 0.683 | F 98% |
| 108 | 13.56 to 14.31 | 1.21 | 0.07 | 0.668 | F 97% |
| 109 | 13.84 to 14.69 | 1.20 | 0.06 | 0.657 | F 97% |
| 110 | 14.52 to 15.09 | 1.18 | 0.03 | 0.641 | F 97% |
| 111 | 14.85 to 15.51 | 1.14 | 0.03 | 0.625 | F 98% |
| 112 | 14.98 to 15.71 | 1.13 | 0.06 | 0.620 | F 98% |
| 113 | 15.60 to 16.14 | 0.20 | 0.07 | 0.600 | F 98% |
| 114 | 15.70 to 16.27 | 0.17 | 0.08 | 0.597 | F 97% |
| 115 | 16.38 to 17.11 | 0.31 | 0.12 | 0.566 | F 88% |
| 116 | 16.41 to 17.31 | 0.35 | 0.04 | 0.563 | F 86% |
| 117 | 17.03 to 17.37 | 0.18 | 0.11 | 0.553 | F 93% |
| 118 | 17.89 to 18.15 | 0.05 | 0.03 | 0.522 | F 99% |
| 119 | 18.32 to 18.41 | 0.10 | 0.01 | 0.509 | F 86% |
| 120 | 18.52 to 18.67 | 0.20 | 0.01 | 0.501 | F 85% |

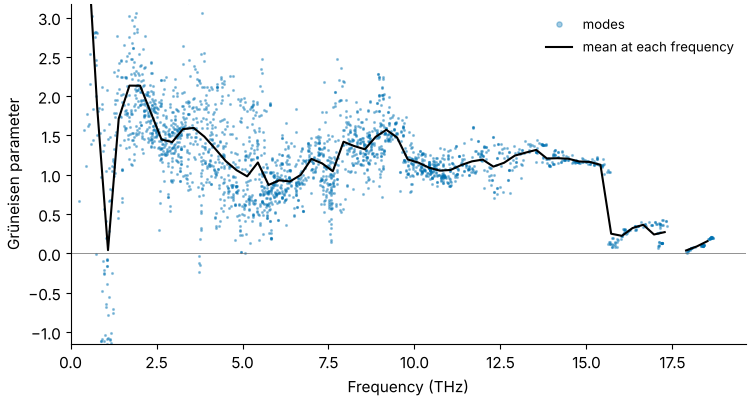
The volume Grüneisen parameters of 2,500 modes of S3 picked at random from the mesh, of which 29 lie outside the plot. A positive one softens as the crystal swells. Modes with a negative one hold 1.7% of the heat capacity at 300 K.

#### Expansion to first order

Warming at a fixed cell builds up a thermal pressure, positive in compression, whose slope with temperature is Σ c·γᵢ/V over the modes, where c is a mode's heat capacity. Letting the cell yield turns that into α = S·Σ c·γ/V. At 300 K, Cv = 2.6070 k per atom and V = 13.610 Å³ per atom, so Cv/V = 2.6447 MPa/K.

| Direction | γ, weighted by heat capacity | Thermal pressure's slope (MPa/K) | α (10⁻⁶/K) |
| --- | --- | --- | --- |
| xx | 1.147 | 3.032 | 9.44 |
| yy | 1.535 | 4.058 | 15.42 |
| zz | 1.212 | 3.206 | 12.96 |
| yz | 0.000 | 0.000 | 0.00 |
| xz | −0.112 | −0.296 | −12.02 |
| xy | 0.000 | 0.000 | 0.00 |

The first three add up to a volume coefficient of 37.8×10⁻⁶/K, and the shears are engineering strains. The tensor's principal values are 4.9, 15.4, 17.5×10⁻⁶/K. Zero-point motion alone swells the static cell by 0.63% in volume. The heat capacity at constant pressure adds T·V·α·C·α, which is 0.0403 k per atom at 300 K.

| T (K) | γ = αBV/Cv | α along a (10⁻⁶/K) | along b | along c | α volume | Volume over the static one (%) | Cp (J/(K mol of atoms)) |
| --- | --- | --- | --- | --- | --- | --- | --- |
| 30 | 1.628 | −1.28 | 6.78 | 0.99 | 6.14 | 0.639 | 2.743 |
| 40 | 1.583 | −0.09 | 7.55 | 2.12 | 9.15 | 0.646 | 4.207 |
| 50 | 1.537 | 0.97 | 8.17 | 3.27 | 11.94 | 0.657 | 5.657 |
| 75 | 1.450 | 3.05 | 9.46 | 6.02 | 18.00 | 0.695 | 9.050 |
| 100 | 1.398 | 4.66 | 10.59 | 8.25 | 22.92 | 0.746 | 11.968 |
| 125 | 1.364 | 5.92 | 11.60 | 9.88 | 26.81 | 0.808 | 14.363 |
| 150 | 1.339 | 6.88 | 12.49 | 11.03 | 29.80 | 0.879 | 16.287 |
| 200 | 1.305 | 8.16 | 13.86 | 12.44 | 33.85 | 1.039 | 19.045 |
| 250 | 1.283 | 8.91 | 14.79 | 13.21 | 36.29 | 1.215 | 20.824 |
| 300 | 1.268 | 9.37 | 15.42 | 13.66 | 37.82 | 1.401 | 22.011 |
| 350 | 1.259 | 9.67 | 15.85 | 13.94 | 38.83 | 1.592 | 22.839 |
| 400 | 1.252 | 9.87 | 16.15 | 14.13 | 39.53 | 1.788 | 23.441 |
| 450 | 1.247 | 10.01 | 16.37 | 14.26 | 40.02 | 1.987 | 23.896 |
| 500 | 1.243 | 10.12 | 16.54 | 14.36 | 40.39 | 2.188 | 24.252 |
| 600 | 1.238 | 10.26 | 16.77 | 14.49 | 40.88 | 2.595 | 24.779 |
| 700 | 1.235 | 10.34 | 16.91 | 14.56 | 41.18 | 3.005 | 25.162 |
| 800 | 1.233 | 10.40 | 17.00 | 14.61 | 41.38 | 3.418 | 25.462 |
| 900 | 1.232 | 10.43 | 17.07 | 14.65 | 41.52 | 3.833 | 25.714 |
| 1000 | 1.231 | 10.46 | 17.11 | 14.67 | 41.62 | 4.249 | 25.934 |

Under 30 K the mesh is too coarse for the few modes that count.

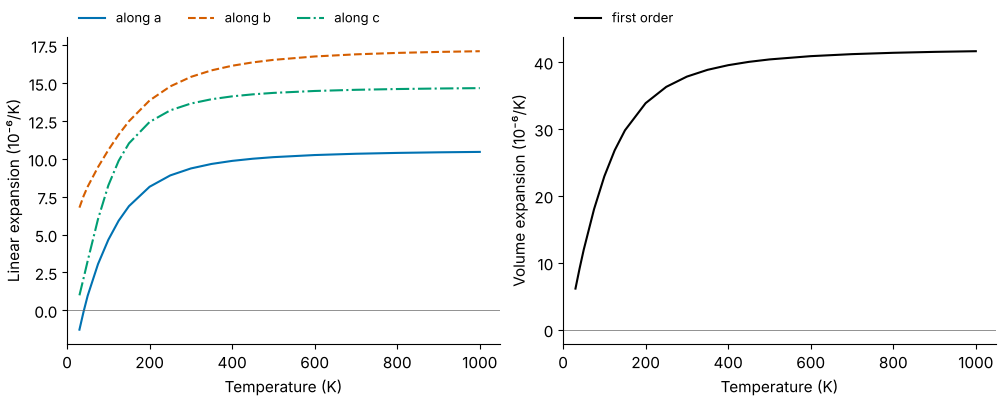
The coefficients of thermal expansion of S3, along the conventional cell's axes to first order (left) and of its volume (right).

#### The quasi-harmonic approximation over volume

At each of these volumes the cell's shape and the atoms were relaxed in the static potential, and the phonons were calculated again. Energies are in meV per atom, the static one being measured from the static minimum.

| Change (%) | Volume (Å³/atom) | Static energy | Static pressure (GPa) | Lowest mode (THz) | Mean (THz) | Phonons' free energy at 0 K | 300 K | 600 K | 900 K | In the fit |
| --- | --- | --- | --- | --- | --- | --- | --- | --- | --- | --- |
| −3.5 | 13.133 | 5.01 | 3.502 | 0.72i | 7.600 | 47.15 | 4.06 | −108.64 | −259.87 | no |
| −2.0 | 13.338 | 1.58 | 1.903 | 0.56i | 7.483 | 46.42 | 2.52 | −111.54 | −264.21 | no |
| −1.0 | 13.474 | 0.39 | 0.919 | 0.51i | 7.406 | 45.94 | 1.56 | −113.30 | −266.80 | no |
| 0.0 | 13.610 | 0.00 | 0.000 | 0.54i | 7.328 | 45.46 | 0.49 | −115.27 | −269.72 | no |
| 1.0 | 13.746 | 0.37 | −0.855 | 0.60i | 7.252 | 44.99 | −0.50 | −117.09 | −272.37 | no |
| 2.0 | 13.882 | 1.44 | −1.651 | 0.61i | 7.178 | 44.53 | −1.45 | −118.79 | −274.84 | no |
| 3.5 | 14.086 | 4.24 | −2.734 | 0.52i | 7.073 | 43.88 | −3.16 | −122.08 | −279.78 | no |
| 5.0 | 14.290 | 8.35 | −3.696 | 0.71i | 6.969 | 43.23 | −4.70 | −124.88 | −283.85 | no |
| 7.0 | 14.562 | 15.59 | −4.797 | 0.44i | 6.843 | 42.45 | −7.07 | −129.50 | −290.80 | no |
| 9.5 | 14.903 | 20.47 | −3.998 | 0.65i | 6.912 | 42.88 | −5.83 | −127.06 | −287.11 | no |

Modes that are imaginary or under 0.1 THz are left out of the sums, and take their entropy with them. So the fit uses the longest run of volumes round the static one in which a real lowest mode keeps a third of its frequency, the share that is left out changes by under 0.05%, the cell relaxed, and the results lie on smooth curves.

Fewer than five volumes remain, or the least free energy lies outside them even at 0 K, so this route gives no value.

#### Error bars

The first-order calculation was repeated with a supercell of 1320 atoms, a mesh of 10×6×2 and strains of ±1.0%. Its lowest mode is 0.48i THz. At 300 K the two runs give the following.

| Run | α along a (10⁻⁶/K) | along b | along c | α volume | γ = αBV/Cv | Static B (GPa) | Cp (J/(K mol of atoms)) | Entropy (J/(K mol of atoms)) |
| --- | --- | --- | --- | --- | --- | --- | --- | --- |
| Main | 9.37 | 15.42 | 13.66 | 37.82 | 1.27 | 88.69 | 22.01 | 28.46 |
| Repeated | 8.36 | 13.14 | 16.78 | 37.66 | 1.26 | 88.69 | 22.00 | 28.45 |

| Value | Source | Arithmetic | Change |
| --- | --- | --- | --- |
| Volume expansion, first order (10⁻⁶/K) | supercell, mesh and strain | 37.66 − 37.82 | −0.16 |
| Grüneisen parameter, αBV/Cv | supercell, mesh and strain | 1.26 − 1.27 | −0.01 |
| Cp (J/(K mol of atoms)) | supercell, mesh and strain | 22.00 − 22.01 | −0.01 |
| Cp (J/(K mol of atoms)) | the expansion's bar | 2 × 0.16/37.82 × 0.34, which is Cp − Cv | 0.00 |
| Vibrational entropy (J/(K mol of atoms)) | supercell, mesh and strain | 28.45 − 28.46 | −0.01 |
| Static bulk modulus (GPa) | supercell, mesh and strain | 88.69 − 88.69 | 0.00 |

A value's bar is the root of the sum of the squares of its changes, and at least one in the last place that is printed.

### The polymorph's values

| At 300 K | Value | Error bar | The bar covers |
| --- | --- | --- | --- |
| Volume expansion, first order (10⁻⁶/K) | 37.8 | ±0.2 | supercell, mesh and strain |
| Grüneisen parameter, αBV/Cv | 1.27 | ±0.01 | supercell, mesh and strain |
| Cp (J/(K mol of atoms)) | 22.01 | ±0.01 | supercell, mesh and strain; the expansion's bar |
| Vibrational entropy (J/(K mol of atoms)) | 28.46 | ±0.01 | supercell, mesh and strain |
| Static bulk modulus (GPa) | 88.7 | ±0.1 | supercell, mesh and strain |
| Cp (J/(g K)) | 0.289 | ±0.001 | supercell, mesh and strain; the expansion's bar |
| Debye temperature of the hot limit, from the mean square frequency (K) | 533 | not calculated | nothing |

The linear expansion of S3 at 300 K, to first order and in 10⁻⁶/K, is:

| Run | Along a | Along b | Along c | Least principal value | Middle | Greatest |
| --- | --- | --- | --- | --- | --- | --- |
| Main | 9.4 | 15.4 | 13.7 | 4.9 | 15.4 | 17.5 |
| Repeated with other settings | 8.4 | 13.1 | 16.8 | 5.0 | 13.1 | 19.6 |

No bar covers anharmonicity beyond the quasi-harmonic level or the functional's error. For S3 the route over volume gave too little to compare with, so the expansion's bar lacks the two theories' difference, which may be its largest part. With the force constants interpolated between the supercell's own wave vectors, S3 has imaginary modes down to 0.59i THz, which are left out of any sum that meets them. At q = (−1/2, 0, −1/2) in the conventional cell's reciprocal axes, interpolation gives 0.59i THz, and a supercell that holds that wave vector gives 0.65i THz. So the structure may distort when cold, and values that hang on the lowest modes are unsure. No separate long-range electric term is added to the phonons, so the splitting of longitudinal from transverse optical modes is missing at Γ and rough near it. Values above room temperature assume that the phase survives.

## Thermal conductivity of the lattice of polymorph S3

The phonons here are calculated in the learned interatomic potential that was used for the structure search.

Phonons carry heat in two ways. Each mode travels as a particle until it is scattered, which gives κ = Σ c·v·v·τ/V from its heat capacity c, group velocity v and lifetime τ. Where branches lie closer together than their widths, heat also passes between them like a wave. That second part, the coherence, comes from the terms of the Green–Kubo formula that join two different branches at one wave vector, each weighted by a Lorentzian of their difference in frequency with the sum of their widths. It is negligible in simple crystals, but its share grows with temperature, and it can dominate in large or soft cells. Both need the modes' widths, and so the cubic part of the energy.

### Polymorph S3

The structure (40 atoms in the primitive cell) is at rest in the potential, and its harmonic constants come from a supercell of 3240 atoms.

#### How anharmonic it is

Six supercells were drawn at each temperature from the harmonic phonons' own distribution of displacements, with zero-point motion and without modes under 0.3 THz. The measure is the rms of the force that the harmonic constants miss, over the rms of the whole force. The test's supercell is smaller than the phonons', and has harmonic constants of its own. Perturbation theory is taken here to be rough where that passes 0.4.

| T (K) | All atoms | F | Dy | Au |
| --- | --- | --- | --- | --- |
| 100 | 0.178 | 0.172 | 0.201 | 0.175 |
| 300 | 0.249 | 0.242 | 0.266 | 0.247 |
| 600 | 0.354 | 0.346 | 0.383 | 0.344 |

#### Third-order force constants

Each atom of the primitive cell was moved by ±0.03 Å along each axis, together with each atom within 5.22 Å of it, in a supercell of 240 atoms. That took 66,384 supercells. From the force F on a third atom, Φ = −[F(+,+) − F(+,−) − F(−,+) + F(−,−)]/(4h²), where h is the step. The constants were kept for the 42,004 ordered sets of three atoms, the first in the primitive cell, that all lie within that range of one another. They should not depend on the order of the three, and averaging over the orders changed them by 0.68%. They should also sum to zero over any one atom, since moving the whole crystal costs nothing. The cut-off breaks that rule slightly, and restoring it changed them by 1.12%.

#### Widths

A mode decays into two others, or merges with one, at a rate given by the golden rule, and its width is that rate over 2π. The sum runs over a mesh of 162 wave vectors, of which 56 are distinct, with tetrahedra for the conservation of energy. Natural isotopes add a width that doesn't depend on temperature. Widths here are full widths in THz, and a lifetime is τ = 1/(2π × width). These are the optical modes at Γ. The rule fails for a mode that is wider than its frequency, and overstates the isotopes' width in a flat branch. No separate long-range electric term is added to the phonons, so the splitting of longitudinal from transverse optical modes is missing at Γ and rough near it.

| Mode | THz | Width at 100 K | 300 K | 600 K | From isotopes | Lifetime at 300 K (ps) |
| --- | --- | --- | --- | --- | --- | --- |
| 4 | 0.64 | 0.0024 | 0.0081 | 0.0163 | 0.0000 | 19.7 |
| 5 | 0.68 | 0.0019 | 0.0064 | 0.0131 | 0.0000 | 24.7 |
| 6 | 1.05 | 0.0049 | 0.0192 | 0.0398 | 0.0000 | 8.30 |
| 7 | 1.17 | 0.0048 | 0.0158 | 0.0318 | 0.0000 | 10.1 |
| 8 | 1.27 | 0.0031 | 0.0135 | 0.0285 | 0.0000 | 11.8 |
| 9 | 1.57 | 0.0065 | 0.0280 | 0.0588 | 0.0000 | 5.68 |
| 10 | 1.67 | 0.0192 | 0.0640 | 0.1297 | 0.0000 | 2.49 |
| 11 | 1.70 | 0.0082 | 0.0308 | 0.0634 | 0.0000 | 5.17 |
| 12 | 1.84 | 0.0196 | 0.0666 | 0.1350 | 0.0000 | 2.39 |
| 13 | 1.88 | 0.0331 | 0.1101 | 0.2227 | 0.0000 | 1.45 |
| 14 | 1.95 | 0.0458 | 0.1481 | 0.2986 | 0.0000 | 1.07 |
| 15 | 2.04 | 0.0106 | 0.0427 | 0.0889 | 0.0000 | 3.72 |
| 16 | 2.12 | 0.0130 | 0.0519 | 0.1077 | 0.0000 | 3.07 |
| 17 | 2.26 | 0.0104 | 0.0454 | 0.0954 | 0.0001 | 3.50 |
| 18 | 2.31 | 0.0340 | 0.1097 | 0.2215 | 0.0000 | 1.45 |
| 19 | 2.33 | 0.0112 | 0.0496 | 0.1043 | 0.0001 | 3.20 |
| 20 | 2.55 | 0.0341 | 0.1134 | 0.2295 | 0.0000 | 1.40 |
| 21 | 2.57 | 0.0431 | 0.1398 | 0.2821 | 0.0000 | 1.14 |
| 22 | 2.58 | 0.0163 | 0.0728 | 0.1532 | 0.0001 | 2.18 |
| 23 | 2.70 | 0.0199 | 0.0777 | 0.1610 | 0.0000 | 2.05 |
| 24 | 2.78 | 0.0342 | 0.1177 | 0.2396 | 0.0000 | 1.35 |
| 25 | 2.84 | 0.0229 | 0.0909 | 0.1882 | 0.0000 | 1.75 |
| 26 | 2.99 | 0.0367 | 0.1276 | 0.2604 | 0.0001 | 1.25 |
| 27 | 3.08 | 0.0773 | 0.2529 | 0.5110 | 0.0000 | 0.629 |
| 28 | 3.11 | 0.0173 | 0.0777 | 0.1644 | 0.0003 | 2.04 |
| 29 | 3.22 | 0.0377 | 0.1362 | 0.2793 | 0.0000 | 1.17 |
| 30 | 3.44 | 0.0157 | 0.0735 | 0.1565 | 0.0004 | 2.15 |
| 31 | 3.44 | 0.0198 | 0.0862 | 0.1813 | 0.0003 | 1.84 |
| 32 | 3.53 | 0.0226 | 0.0921 | 0.1929 | 0.0002 | 1.72 |
| 33 | 3.74 | 0.0174 | 0.0886 | 0.1893 | 0.0001 | 1.79 |
| 34 | 3.94 | 0.0269 | 0.1033 | 0.2146 | 0.0002 | 1.54 |
| 35 | 4.06 | 0.0864 | 0.2547 | 0.5092 | 0.0000 | 0.625 |
| 36 | 4.19 | 0.0517 | 0.1635 | 0.3308 | 0.0001 | 0.973 |
| 37 | 4.28 | 0.0349 | 0.1344 | 0.2793 | 0.0004 | 1.18 |
| 38 | 4.34 | 0.0196 | 0.0851 | 0.1799 | 0.0002 | 1.87 |
| 39 | 4.40 | 0.0476 | 0.1915 | 0.3997 | 0.0002 | 0.831 |
| 40 | 4.54 | 0.1017 | 0.2896 | 0.5764 | 0.0000 | 0.550 |
| 41 | 4.71 | 0.0203 | 0.0955 | 0.2043 | 0.0005 | 1.66 |
| 42 | 4.92 | 0.3129 | 0.8725 | 1.7328 | 0.0000 | 0.182 |
| 43 | 4.93 | 0.0545 | 0.2007 | 0.4144 | 0.0000 | 0.793 |
| 44 | 5.05 | 0.0369 | 0.1519 | 0.3193 | 0.0001 | 1.05 |
| 45 | 5.20 | 0.0559 | 0.2061 | 0.4258 | 0.0001 | 0.772 |
| 46 | 5.21 | 0.0476 | 0.1737 | 0.3590 | 0.0003 | 0.915 |
| 47 | 5.31 | 0.0796 | 0.2299 | 0.4592 | 0.0000 | 0.692 |
| 48 | 5.59 | 0.0637 | 0.2051 | 0.4161 | 0.0001 | 0.776 |
| 49 | 5.61 | 0.0660 | 0.2107 | 0.4273 | 0.0002 | 0.755 |
| 50 | 5.63 | 0.0295 | 0.1202 | 0.2520 | 0.0000 | 1.32 |
| 51 | 5.71 | 0.0239 | 0.1043 | 0.2223 | 0.0001 | 1.52 |
| 52 | 5.75 | 0.0607 | 0.2071 | 0.4239 | 0.0004 | 0.767 |
| 53 | 5.78 | 0.0367 | 0.1382 | 0.2868 | 0.0001 | 1.15 |
| 54 | 5.93 | 0.0359 | 0.1367 | 0.2850 | 0.0001 | 1.16 |
| 55 | 6.04 | 0.0237 | 0.0977 | 0.2058 | 0.0001 | 1.63 |
| 56 | 6.22 | 0.0253 | 0.1069 | 0.2255 | 0.0004 | 1.48 |
| 57 | 6.33 | 0.0804 | 0.2786 | 0.5725 | 0.0000 | 0.571 |
| 58 | 6.40 | 0.0316 | 0.1165 | 0.2423 | 0.0001 | 1.36 |
| 59 | 6.52 | 0.0849 | 0.2949 | 0.6070 | 0.0000 | 0.540 |
| 60 | 6.58 | 0.0819 | 0.2982 | 0.6119 | 0.0000 | 0.534 |
| 61 | 6.65 | 0.0274 | 0.1242 | 0.2658 | 0.0000 | 1.28 |
| 62 | 6.66 | 0.0660 | 0.2371 | 0.4875 | 0.0000 | 0.671 |
| 63 | 6.71 | 0.0281 | 0.1145 | 0.2423 | 0.0000 | 1.39 |
| 64 | 7.07 | 0.1039 | 0.3277 | 0.6654 | 0.0000 | 0.486 |
| 65 | 7.24 | 0.0470 | 0.1708 | 0.3547 | 0.0000 | 0.932 |
| 66 | 7.26 | 0.0930 | 0.3224 | 0.6619 | 0.0000 | 0.494 |
| 67 | 7.46 | 0.0881 | 0.2638 | 0.5327 | 0.0000 | 0.603 |
| 68 | 7.53 | 0.0942 | 0.3039 | 0.6206 | 0.0000 | 0.524 |
| 69 | 7.54 | 0.0396 | 0.1287 | 0.2655 | 0.0000 | 1.24 |
| 70 | 7.58 | 0.0512 | 0.1584 | 0.3228 | 0.0000 | 1.00 |
| 71 | 7.68 | 0.1213 | 0.3880 | 0.7879 | 0.0000 | 0.410 |
| 72 | 8.06 | 0.0569 | 0.2010 | 0.4171 | 0.0000 | 0.792 |
| 73 | 8.09 | 0.0660 | 0.2201 | 0.4530 | 0.0001 | 0.723 |
| 74 | 8.17 | 0.1195 | 0.3601 | 0.7280 | 0.0000 | 0.442 |
| 75 | 8.38 | 0.1201 | 0.3559 | 0.7181 | 0.0000 | 0.447 |
| 76 | 8.50 | 0.0549 | 0.1761 | 0.3622 | 0.0000 | 0.904 |
| 77 | 8.59 | 0.1344 | 0.3760 | 0.7581 | 0.0000 | 0.423 |
| 78 | 8.68 | 0.0588 | 0.1802 | 0.3684 | 0.0001 | 0.883 |
| 79 | 8.93 | 0.0482 | 0.1621 | 0.3352 | 0.0000 | 0.982 |
| 80 | 8.99 | 0.1197 | 0.3381 | 0.6781 | 0.0000 | 0.471 |
| 81 | 9.06 | 0.1452 | 0.3897 | 0.7741 | 0.0000 | 0.408 |
| 82 | 9.06 | 0.0542 | 0.1565 | 0.3152 | 0.0000 | 1.02 |
| 83 | 9.18 | 0.1492 | 0.3959 | 0.7861 | 0.0000 | 0.402 |
| 84 | 9.29 | 0.1402 | 0.3682 | 0.7290 | 0.0000 | 0.432 |
| 85 | 9.45 | 0.1243 | 0.3432 | 0.6874 | 0.0000 | 0.464 |
| 86 | 9.58 | 0.0623 | 0.1909 | 0.3892 | 0.0000 | 0.834 |
| 87 | 9.72 | 0.0998 | 0.3047 | 0.6182 | 0.0000 | 0.522 |
| 88 | 9.81 | 0.1157 | 0.3117 | 0.6237 | 0.0000 | 0.511 |
| 89 | 9.94 | 0.1065 | 0.2780 | 0.5525 | 0.0000 | 0.572 |
| 90 | 10.07 | 0.1238 | 0.3359 | 0.6707 | 0.0000 | 0.474 |
| 91 | 10.15 | 0.1055 | 0.2764 | 0.5487 | 0.0000 | 0.576 |
| 92 | 10.33 | 0.0695 | 0.1814 | 0.3600 | 0.0000 | 0.877 |
| 93 | 10.40 | 0.1298 | 0.3271 | 0.6436 | 0.0000 | 0.487 |
| 94 | 10.69 | 0.1093 | 0.2940 | 0.5862 | 0.0000 | 0.541 |
| 95 | 10.74 | 0.1061 | 0.2607 | 0.5114 | 0.0000 | 0.610 |
| 96 | 10.78 | 0.1021 | 0.2911 | 0.5858 | 0.0000 | 0.547 |
| 97 | 10.94 | 0.1511 | 0.3618 | 0.7063 | 0.0000 | 0.440 |
| 98 | 10.98 | 0.1191 | 0.2900 | 0.5678 | 0.0000 | 0.549 |
| 99 | 11.19 | 0.1084 | 0.2618 | 0.5126 | 0.0000 | 0.608 |
| 100 | 11.50 | 0.1770 | 0.4089 | 0.7936 | 0.0000 | 0.389 |
| 101 | 11.73 | 0.1382 | 0.3347 | 0.6558 | 0.0000 | 0.476 |
| 102 | 12.13 | 0.1233 | 0.2824 | 0.5469 | 0.0000 | 0.564 |
| 103 | 12.28 | 0.1045 | 0.2267 | 0.4351 | 0.0000 | 0.702 |
| 104 | 12.28 | 0.2030 | 0.4503 | 0.8676 | 0.0000 | 0.353 |
| 105 | 12.44 | 0.1203 | 0.2945 | 0.5779 | 0.0000 | 0.540 |
| 106 | 12.99 | 0.1318 | 0.3099 | 0.6038 | 0.0000 | 0.514 |
| 107 | 13.36 | 0.2346 | 0.4872 | 0.9273 | 0.0000 | 0.327 |
| 108 | 13.50 | 0.2341 | 0.4828 | 0.9171 | 0.0000 | 0.330 |
| 109 | 13.87 | 0.1877 | 0.3730 | 0.7034 | 0.0000 | 0.427 |
| 110 | 14.83 | 0.2499 | 0.4667 | 0.8698 | 0.0000 | 0.341 |
| 111 | 15.51 | 0.3046 | 0.5821 | 1.0875 | 0.0000 | 0.273 |
| 112 | 15.72 | 0.2615 | 0.4978 | 0.9291 | 0.0000 | 0.320 |
| 113 | 16.20 | 0.1103 | 0.2087 | 0.3896 | 0.0000 | 0.763 |
| 114 | 16.34 | 0.0974 | 0.1818 | 0.3380 | 0.0000 | 0.876 |
| 115 | 16.35 | 0.0953 | 0.1702 | 0.3139 | 0.0000 | 0.935 |
| 116 | 16.41 | 0.1394 | 0.2636 | 0.4909 | 0.0000 | 0.604 |
| 117 | 17.03 | 0.0425 | 0.0760 | 0.1401 | 0.0000 | 2.09 |
| 118 | 17.90 | 0.0327 | 0.0645 | 0.1206 | 0.0000 | 2.47 |
| 119 | 18.33 | 0.0193 | 0.0346 | 0.0635 | 0.0000 | 4.60 |
| 120 | 18.61 | 0.0355 | 0.0644 | 0.1181 | 0.0000 | 2.47 |

Over the whole mesh at 300 K, with the branches numbered by frequency and the means weighted by heat capacity:

| Branch | Mean THz | Heat capacity (kJ/(m³ K)) | Mean speed (km/s) | Mean width (THz) | Particle conductivity (mW/(m K)) |
| --- | --- | --- | --- | --- | --- |
| 1 | 0.67 | 22.4 | 1.128 | 0.0225 | 146.2 |
| 2 | 0.84 | 25.2 | 0.859 | 0.0187 | 152.1 |
| 3 | 1.01 | 25.1 | 0.480 | 0.0225 | 44.4 |
| 4 | 1.08 | 25.3 | 0.753 | 0.0247 | 67.4 |
| 5 | 1.25 | 25.3 | 0.844 | 0.0350 | 84.4 |
| 6 | 1.43 | 25.3 | 0.915 | 0.0408 | 41.6 |
| 7 | 1.55 | 25.2 | 0.674 | 0.0401 | 35.0 |
| 8 | 1.64 | 25.2 | 0.881 | 0.0450 | 55.5 |
| 9 | 1.75 | 25.2 | 0.748 | 0.0515 | 48.1 |
| 10 | 1.83 | 25.2 | 0.631 | 0.0520 | 14.9 |
| 11 | 1.94 | 25.2 | 0.559 | 0.0660 | 13.5 |
| 12 | 2.03 | 25.1 | 0.554 | 0.0685 | 9.5 |
| 13 | 2.11 | 25.1 | 0.504 | 0.0746 | 7.6 |
| 14 | 2.20 | 25.1 | 0.404 | 0.0733 | 3.9 |
| 15 | 2.30 | 25.1 | 0.571 | 0.0848 | 6.3 |
| 16 | 2.38 | 25.1 | 0.636 | 0.0884 | 7.2 |
| 17 | 2.46 | 25.0 | 0.511 | 0.0844 | 5.2 |
| 18 | 2.53 | 25.0 | 0.441 | 0.0789 | 4.3 |
| 19 | 2.60 | 25.0 | 0.562 | 0.0854 | 7.2 |
| 20 | 2.72 | 25.0 | 0.593 | 0.0900 | 6.6 |
| 21 | 2.80 | 24.9 | 0.451 | 0.0998 | 3.8 |
| 22 | 2.86 | 24.9 | 0.466 | 0.0948 | 4.0 |
| 23 | 2.93 | 24.9 | 0.476 | 0.1083 | 3.6 |
| 24 | 3.01 | 24.9 | 0.496 | 0.1243 | 4.0 |
| 25 | 3.09 | 24.8 | 0.462 | 0.1145 | 3.2 |
| 26 | 3.17 | 24.8 | 0.519 | 0.1146 | 4.2 |
| 27 | 3.26 | 24.8 | 0.530 | 0.1339 | 3.8 |
| 28 | 3.32 | 24.8 | 0.530 | 0.1342 | 4.1 |
| 29 | 3.40 | 24.7 | 0.444 | 0.1411 | 2.6 |
| 30 | 3.50 | 24.7 | 0.522 | 0.1202 | 4.5 |
| 31 | 3.63 | 24.7 | 0.477 | 0.1419 | 3.3 |
| 32 | 3.73 | 24.6 | 0.572 | 0.1631 | 5.4 |
| 33 | 3.84 | 24.6 | 0.387 | 0.1338 | 2.1 |
| 34 | 3.94 | 24.5 | 0.462 | 0.1390 | 2.7 |
| 35 | 4.06 | 24.5 | 0.404 | 0.1428 | 2.1 |
| 36 | 4.15 | 24.5 | 0.489 | 0.1442 | 2.8 |
| 37 | 4.26 | 24.4 | 0.431 | 0.1724 | 1.7 |
| 38 | 4.34 | 24.4 | 0.374 | 0.1595 | 1.5 |
| 39 | 4.45 | 24.3 | 0.403 | 0.1801 | 1.7 |
| 40 | 4.57 | 24.3 | 0.444 | 0.2058 | 2.1 |
| 41 | 4.66 | 24.2 | 0.318 | 0.1706 | 1.0 |
| 42 | 4.79 | 24.2 | 0.295 | 0.2201 | 0.8 |
| 43 | 4.90 | 24.1 | 0.403 | 0.2073 | 1.6 |
| 44 | 5.01 | 24.0 | 0.481 | 0.1865 | 2.0 |
| 45 | 5.11 | 24.0 | 0.313 | 0.1806 | 0.9 |
| 46 | 5.17 | 24.0 | 0.296 | 0.1835 | 0.7 |
| 47 | 5.25 | 23.9 | 0.336 | 0.1766 | 1.2 |
| 48 | 5.34 | 23.9 | 0.380 | 0.1889 | 1.5 |
| 49 | 5.44 | 23.8 | 0.442 | 0.1890 | 1.9 |
| 50 | 5.53 | 23.8 | 0.343 | 0.1959 | 1.0 |
| 51 | 5.59 | 23.7 | 0.328 | 0.1676 | 1.1 |
| 52 | 5.67 | 23.7 | 0.334 | 0.1966 | 0.9 |
| 53 | 5.77 | 23.6 | 0.271 | 0.1769 | 0.8 |
| 54 | 5.88 | 23.6 | 0.300 | 0.1664 | 0.9 |
| 55 | 5.98 | 23.5 | 0.374 | 0.1762 | 1.6 |
| 56 | 6.11 | 23.4 | 0.312 | 0.1976 | 0.9 |
| 57 | 6.25 | 23.3 | 0.275 | 0.2008 | 0.7 |
| 58 | 6.35 | 23.3 | 0.325 | 0.1718 | 0.9 |
| 59 | 6.51 | 23.2 | 0.323 | 0.1871 | 1.1 |
| 60 | 6.63 | 23.1 | 0.324 | 0.1939 | 1.0 |
| 61 | 6.81 | 23.0 | 0.355 | 0.2083 | 1.1 |
| 62 | 6.92 | 22.9 | 0.463 | 0.2237 | 1.9 |
| 63 | 7.04 | 22.8 | 0.481 | 0.1986 | 2.1 |
| 64 | 7.20 | 22.7 | 0.196 | 0.2619 | 0.3 |
| 65 | 7.30 | 22.7 | 0.256 | 0.2237 | 0.5 |
| 66 | 7.37 | 22.6 | 0.188 | 0.2185 | 0.3 |
| 67 | 7.46 | 22.6 | 0.197 | 0.2153 | 0.4 |
| 68 | 7.53 | 22.5 | 0.206 | 0.2155 | 0.3 |
| 69 | 7.59 | 22.5 | 0.295 | 0.2048 | 1.0 |
| 70 | 7.66 | 22.4 | 0.325 | 0.2149 | 0.7 |
| 71 | 7.74 | 22.4 | 0.401 | 0.2608 | 1.1 |
| 72 | 7.87 | 22.3 | 0.313 | 0.2532 | 0.6 |
| 73 | 7.96 | 22.2 | 0.300 | 0.2231 | 0.6 |
| 74 | 8.08 | 22.1 | 0.369 | 0.2329 | 1.1 |
| 75 | 8.20 | 22.0 | 0.295 | 0.2639 | 0.5 |
| 76 | 8.34 | 21.9 | 0.429 | 0.2569 | 1.4 |
| 77 | 8.43 | 21.8 | 0.336 | 0.2822 | 0.6 |
| 78 | 8.52 | 21.8 | 0.314 | 0.2601 | 0.6 |
| 79 | 8.61 | 21.7 | 0.314 | 0.2571 | 0.7 |
| 80 | 8.72 | 21.6 | 0.397 | 0.2731 | 0.9 |
| 81 | 8.83 | 21.5 | 0.327 | 0.2840 | 0.6 |
| 82 | 8.96 | 21.4 | 0.323 | 0.3017 | 0.6 |
| 83 | 9.02 | 21.4 | 0.383 | 0.3037 | 0.7 |
| 84 | 9.19 | 21.2 | 0.252 | 0.3414 | 0.3 |
| 85 | 9.38 | 21.1 | 0.278 | 0.3355 | 0.4 |
| 86 | 9.50 | 21.0 | 0.463 | 0.3580 | 0.8 |
| 87 | 9.70 | 20.8 | 0.253 | 0.3171 | 0.3 |
| 88 | 9.82 | 20.7 | 0.271 | 0.2945 | 0.3 |
| 89 | 9.92 | 20.6 | 0.208 | 0.2918 | 0.2 |
| 90 | 10.03 | 20.6 | 0.332 | 0.3174 | 0.5 |
| 91 | 10.23 | 20.4 | 0.318 | 0.2811 | 0.5 |
| 92 | 10.36 | 20.3 | 0.224 | 0.2815 | 0.2 |
| 93 | 10.47 | 20.2 | 0.255 | 0.2508 | 0.4 |
| 94 | 10.58 | 20.1 | 0.278 | 0.2543 | 0.4 |
| 95 | 10.75 | 19.9 | 0.252 | 0.2563 | 0.4 |
| 96 | 10.86 | 19.8 | 0.426 | 0.2655 | 1.2 |
| 97 | 11.04 | 19.7 | 0.380 | 0.2588 | 0.8 |
| 98 | 11.20 | 19.5 | 0.385 | 0.2836 | 0.8 |
| 99 | 11.42 | 19.3 | 0.573 | 0.2988 | 1.4 |
| 100 | 11.74 | 19.1 | 0.389 | 0.3252 | 0.6 |
| 101 | 12.03 | 18.8 | 0.577 | 0.3294 | 1.4 |
| 102 | 12.29 | 18.6 | 0.891 | 0.3440 | 3.4 |
| 103 | 12.47 | 18.4 | 0.793 | 0.3272 | 2.6 |
| 104 | 12.69 | 18.2 | 0.819 | 0.3540 | 2.8 |
| 105 | 12.91 | 18.0 | 0.893 | 0.4214 | 3.2 |
| 106 | 13.20 | 17.7 | 0.661 | 0.4312 | 1.6 |
| 107 | 13.64 | 17.3 | 0.560 | 0.3556 | 1.2 |
| 108 | 14.02 | 16.9 | 0.892 | 0.4563 | 2.5 |
| 109 | 14.35 | 16.6 | 0.653 | 0.4900 | 1.3 |
| 110 | 14.76 | 16.3 | 0.593 | 0.5191 | 0.8 |
| 111 | 15.19 | 15.9 | 0.733 | 0.5684 | 1.2 |
| 112 | 15.33 | 15.7 | 0.638 | 0.5795 | 0.8 |
| 113 | 15.86 | 15.2 | 0.525 | 0.1586 | 2.0 |
| 114 | 15.97 | 15.1 | 0.538 | 0.1799 | 1.8 |
| 115 | 16.79 | 14.4 | 0.813 | 0.1443 | 5.4 |
| 116 | 16.87 | 14.3 | 0.919 | 0.1970 | 4.7 |
| 117 | 17.16 | 14.0 | 0.324 | 0.1457 | 0.7 |
| 118 | 18.01 | 13.2 | 0.212 | 0.0607 | 0.6 |
| 119 | 18.38 | 12.9 | 0.095 | 0.0372 | 0.2 |
| 120 | 18.61 | 12.7 | 0.160 | 0.0606 | 0.3 |

The heat capacity comes to 2.64 MJ/(m³ K), and the last column to 0.913 W/(m K). The mean mode moves at 0.45 km/s and has a width of 0.19 THz, against a mean spacing between branches of 18.67/120 = 0.16 THz. Weighted by the particle conductivity, the median speed is 1.46 km/s, the median lifetime 7.6 ps and the median mean free path 12 nm.

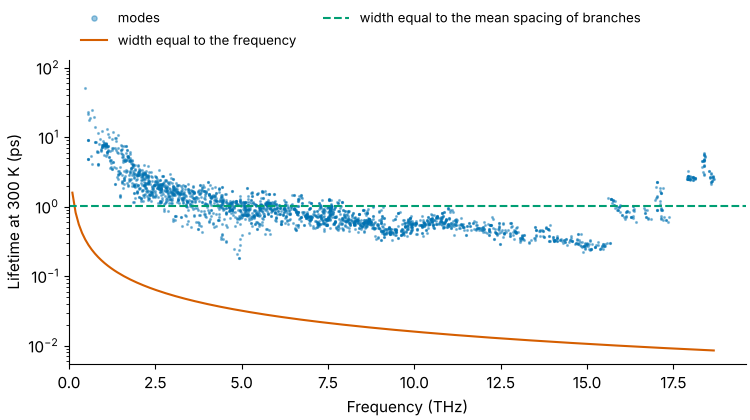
The lifetimes at 300 K of 2,500 modes of S3, picked at random from the mesh's distinct wave vectors. Modes below the dashed line overlap their neighbours, as do some above it where branches crowd. Below the solid line a mode would hardly oscillate, and none of those drawn lies there.

#### The conductivity

Conductivities are in W/(m K). x, y and z are the Cartesian axes in which the conventional cell's unit vectors are a = (−1.000, 0.000, −0.006), b = (0.000, 1.000, 0.000), c = (0.059, 0.000, −0.998).

| T (K) | xx | yy | zz | yz | xz | xy | Mean as particles | Mean between branches | Mean in total | Width ÷ frequency, capped at 100%, mean by heat capacity |
| --- | --- | --- | --- | --- | --- | --- | --- | --- | --- | --- |
| 50 | 9.459 | 8.970 | 4.995 | 0.000 | −0.047 | 0.000 | 7.738 | 0.070 | 7.808 | 0.4% |
| 100 | 4.094 | 3.760 | 1.828 | 0.000 | −0.033 | 0.000 | 3.044 | 0.183 | 3.227 | 1.0% |
| 150 | 2.752 | 2.591 | 1.165 | 0.000 | −0.026 | 0.000 | 1.887 | 0.282 | 2.169 | 1.5% |
| 200 | 2.169 | 2.127 | 0.911 | 0.000 | −0.023 | 0.000 | 1.383 | 0.353 | 1.736 | 2.1% |
| 300 | 1.631 | 1.704 | 0.710 | 0.000 | −0.021 | 0.000 | 0.913 | 0.435 | 1.348 | 3.1% |
| 400 | 1.372 | 1.484 | 0.631 | 0.000 | −0.021 | 0.000 | 0.685 | 0.477 | 1.162 | 4.2% |
| 500 | 1.217 | 1.341 | 0.592 | 0.000 | −0.022 | 0.000 | 0.549 | 0.501 | 1.050 | 5.2% |
| 600 | 1.113 | 1.239 | 0.569 | 0.000 | −0.022 | 0.000 | 0.458 | 0.516 | 0.974 | 6.2% |
| 750 | 1.007 | 1.129 | 0.551 | 0.000 | −0.024 | 0.000 | 0.366 | 0.529 | 0.896 | 7.8% |
| 900 | 0.936 | 1.050 | 0.542 | 0.000 | −0.025 | 0.000 | 0.306 | 0.537 | 0.843 | 9.4% |

At 300 K the principal values are 0.709, 1.63 and 1.70, and the terms between branches give 32% of the mean. From 300 to 600 K the mean goes as T to the power −0.47, where particles with a classical heat capacity would give −1. The value at 50 K hangs on few modes, and is the least sure.

With the heat capacity C, the mean conductivity gives the diffusivity κ/C, which sets how fast a change of temperature spreads, and the effusivity √(κC), which sets how much heat a surface takes up.

| T (K) | κ (W/(m K)) | C (MJ/(m³ K)) | Diffusivity (mm²/s) | Effusivity (W √s/(m² K)) |
| --- | --- | --- | --- | --- |
| 100 | 3.23 | 1.45 | 2.22 | 2170 |
| 300 | 1.35 | 2.64 | 0.510 | 1890 |
| 600 | 0.974 | 2.93 | 0.333 | 1690 |

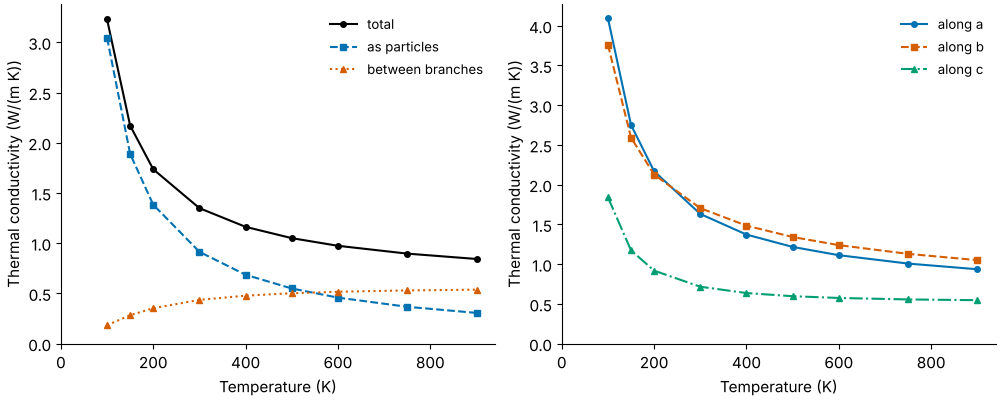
The lattice's thermal conductivity of S3, from the first run (on a mesh, with Lorentzian lines), as the mean over directions with its two parts (left), and in total along the conventional cell's axes (right).

#### Which phonons carry it

| Frequency (THz) | Particle conductivity at 300 K (mW/(m K)) |
| --- | --- |
| 0.00 to 0.93 | 401.7 |
| 0.93 to 1.87 | 294.4 |
| 1.87 to 2.80 | 65.3 |
| 2.80 to 3.74 | 43.2 |
| 3.74 to 4.67 | 19.7 |
| 4.67 to 5.60 | 13.1 |
| 5.60 to 6.54 | 7.8 |
| 6.54 to 7.47 | 7.7 |
| 7.47 to 8.40 | 7.4 |
| 8.40 to 9.34 | 5.2 |
| 9.34 to 10.27 | 2.8 |
| 10.27 to 11.21 | 4.0 |
| 11.21 to 12.14 | 3.7 |
| 12.14 to 13.07 | 11.8 |
| 13.07 to 14.01 | 3.7 |
| 14.01 to 14.94 | 4.1 |
| 14.94 to 15.87 | 2.7 |
| 15.87 to 16.81 | 9.0 |
| 16.81 to 17.74 | 4.6 |
| 17.74 to 18.68 | 1.2 |

| Mean free path up to (nm) | Share of the particle conductivity |
| --- | --- |
| 0.24 | 1.2% |
| 0.48 | 5.1% |
| 0.96 | 12.5% |
| 1.9 | 21.9% |
| 3.9 | 29.9% |
| 7.7 | 40.8% |
| 15 | 51.7% |
| 31 | 70.3% |
| 62 | 87.0% |
| 124 | 97.4% |

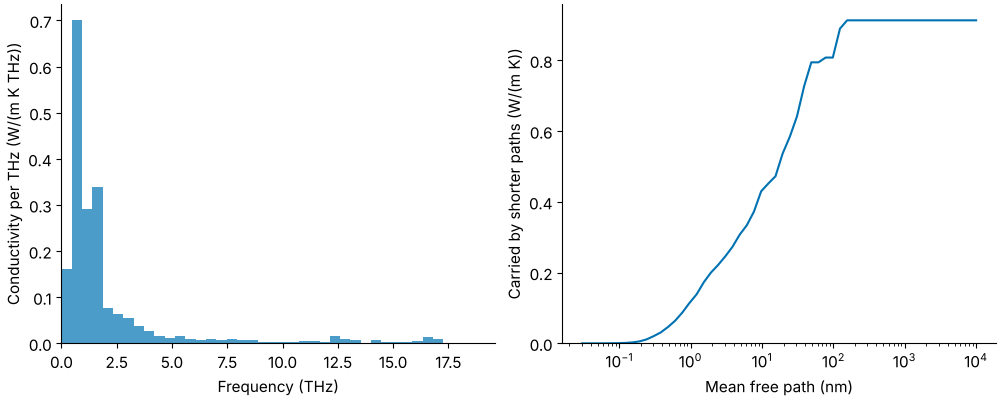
Which phonons of S3 carry the particle part of the conductivity at 300 K, by frequency (left) and accumulated over mean free path (right). Half of it comes from under 1.1 THz, and half from paths shorter than 12 nm.

Walls a distance L apart add a rate of about v/L to each mode. This is the mean conductivity with them, taking the terms between branches as unchanged, beside that of an isotopically pure crystal.

| T (K) | Large crystal | L = 10 nm | L = 30 nm | L = 100 nm | L = 1,000 nm | No isotopes |
| --- | --- | --- | --- | --- | --- | --- |
| 100 | 3.23 | 0.944 | 1.43 | 2.06 | 2.95 | 3.23 |
| 300 | 1.35 | 0.886 | 1.05 | 1.20 | 1.33 | 1.35 |
| 600 | 0.974 | 0.800 | 0.873 | 0.929 | 0.968 | 0.974 |

#### Convergence

At 300 K, as means over directions in W/(m K):

| Run | Wave vectors | Range of the constants (Å) | As particles | Between branches | Total |
| --- | --- | --- | --- | --- | --- |
| Main | 162 | 5.22 | 0.913 | 0.435 | 1.348 |
| Coarser mesh | 56 | 5.22 | 0.604 | 0.453 | 1.056 |
| Coarser mesh and shorter range | 56 | 4.28 | 0.619 | 0.449 | 1.068 |

The runs' differences give an error bar on the mean at 300 K. Where the finer mesh gives more, what a mesh misses is taken to go as its spacing.

| Source | Arithmetic | Change (W/(m K)) |
| --- | --- | --- |
| Mesh, carried on to an endless one | (1.348 − 1.056)/(∛(162/56) − 1) | 0.687 |
| Range of the constants | 1.068 − 1.056 | 0.012 |

The root of the sum of their squares is 0.687 W/(m K).

A finite mesh misses the longest sound waves, and relaxation times treat collisions that keep the crystal momentum as if they resisted the flow. Both tend to make the value too low, and leaving out four-phonon scattering and defects makes it too high.

### The polymorph's values

At 300 K the mean is 1.3 ± 0.7 W/(m K). That bar is the mean's alone, and covers the mesh and the range of the third-order constants, but those constants weren't tested against DFT for S3. It doesn't cover the harmonic supercell's size, four-phonon scattering, the shift of frequencies with temperature or defects, which may matter more.

At 300 K S3 conducts 1.63, 1.70 and 0.716 W/(m K) along its conventional axes a, b and c. Half of its particle part comes from mean free paths under 12 nm, and grains of 30 nm would bring the mean down to 1.05 W/(m K).

Along the cell's longest repeat S3 conducts 0.710 W/(m K) at 300 K on the main mesh, and 0.305 on the coarser one. The main mesh is fine along that line and coarse across it, which can overstate the sound waves that run that way. So that value and the anisotropy aren't converged. In S3 a coarser mesh changes the value at 300 K by −22%, so it isn't converged to better than that. With the force constants interpolated between the supercell's own wave vectors, S3 has imaginary modes down to 0.59i THz, which are left out of any sum that meets them. At q = (−1/2, 0, −1/2) in the conventional cell's reciprocal axes, interpolation gives 0.59i THz, and a supercell that holds that wave vector gives 0.65i THz. So the structure may distort when cold, and values that hang on the lowest modes are unsure. No separate long-range electric term is added to the phonons, so the splitting of longitudinal from transverse optical modes is missing at Γ and rough near it. The values are for a perfect crystal, and assume that the phase survives at each temperature.

## Inelastic neutron scattering of polymorph S3

The phonons here are calculated in the learned interatomic potential that was used for the structure search.

A neutron that creates a phonon loses that phonon's energy, so the scattering at each momentum transfer Q maps the spectrum. For one mode of angular frequency ω and eigenvector e, the strength is |Σ b·exp(−Q·U·Q/2)·(Q·e)/√m|²·(n + 1)·ħ/(2ω). Σ runs over the primitive cell's N atoms, b is the natural element's coherent scattering length in pymatgen's table, U the atom's mean square displacement, m its mass and n the mode's occupation. The dynamical matrix is taken at Q with the atoms' positions in its phases, so e already holds the phase factor through which the atoms interfere. S(Q, E) is the sum of the strengths in an energy bin, averaged over the directions of Q, and divided by N and by the bin's width. Modes under 0.1 THz are left out.

### Polymorph S3

The phonons are the learned potential's, from a supercell of 3240 atoms. In each of 40 shells of Q, 0.25 1/Å thick, 100 vectors were drawn at random. The table gives S(Q, E) in thousandths of fm² per meV and atom, averaged over ranges of Q in 1/Å. Empty rows are skipped. Below the optical modes the scattering comes from few of the vectors, and is the least sure. Warming fills the low modes, but its thermal factor also weakens every one-phonon line, so the warm spectrum can lie under the cold one at high energies.

| Energy (meV) | 20 K, Q 0 to 2 | 20 K, Q 2 to 4 | 20 K, Q 4 to 6 | 20 K, Q 6 to 8 | 20 K, Q 8 to 10 | 300 K, Q 2 to 10 |
| --- | --- | --- | --- | --- | --- | --- |
| 0.0 to 2.0 | 0.5 | 29.7 | 32.3 | 74.4 | 179.0 | 563.8 |
| 2.0 to 4.0 | 1.9 | 29.7 | 69.3 | 129.0 | 242.1 | 512.4 |
| 4.0 to 6.0 | 2.5 | 33.7 | 83.8 | 164.5 | 246.9 | 432.1 |
| 6.0 to 8.0 | 3.9 | 41.6 | 95.9 | 185.6 | 271.7 | 401.4 |
| 8.0 to 10.0 | 4.2 | 44.5 | 103.5 | 212.6 | 312.8 | 388.7 |
| 10.0 to 12.0 | 4.3 | 50.1 | 116.1 | 218.1 | 331.3 | 352.3 |
| 12.0 to 14.1 | 4.1 | 43.8 | 107.0 | 205.4 | 318.0 | 304.4 |
| 14.1 to 16.1 | 3.3 | 34.6 | 78.9 | 146.4 | 240.5 | 210.7 |
| 16.1 to 18.1 | 3.4 | 33.4 | 75.9 | 143.2 | 223.1 | 182.3 |
| 18.1 to 20.1 | 2.8 | 28.2 | 72.4 | 126.8 | 197.3 | 145.9 |
| 20.1 to 22.1 | 3.0 | 30.0 | 73.6 | 133.8 | 203.0 | 136.4 |
| 22.1 to 24.1 | 3.2 | 28.6 | 74.6 | 126.8 | 198.7 | 126.2 |
| 24.1 to 26.1 | 1.8 | 20.6 | 54.9 | 98.6 | 143.3 | 92.1 |
| 26.1 to 28.1 | 1.2 | 17.7 | 42.8 | 75.1 | 111.8 | 67.6 |
| 28.1 to 30.1 | 1.1 | 17.2 | 45.8 | 77.6 | 111.5 | 65.7 |
| 30.1 to 32.1 | 2.9 | 27.4 | 69.4 | 115.2 | 168.4 | 87.6 |
| 32.1 to 34.1 | 1.9 | 17.0 | 43.5 | 78.6 | 114.1 | 61.2 |
| 34.1 to 36.1 | 2.3 | 17.3 | 45.9 | 80.7 | 114.7 | 61.5 |
| 36.1 to 38.1 | 2.1 | 13.7 | 33.9 | 61.0 | 88.9 | 45.8 |
| 38.1 to 40.2 | 1.3 | 9.6 | 23.9 | 43.4 | 64.8 | 33.3 |
| 40.2 to 42.2 | 2.0 | 11.4 | 29.9 | 54.2 | 84.0 | 40.8 |
| 42.2 to 44.2 | 2.3 | 10.9 | 30.0 | 53.6 | 81.1 | 40.5 |
| 44.2 to 46.2 | 2.4 | 8.9 | 22.9 | 44.1 | 65.0 | 32.0 |
| 46.2 to 48.2 | 1.2 | 4.5 | 12.9 | 25.9 | 35.7 | 17.9 |
| 48.2 to 50.2 | 1.2 | 4.6 | 13.3 | 24.7 | 34.3 | 17.4 |
| 50.2 to 52.2 | 1.5 | 4.8 | 13.9 | 26.3 | 38.6 | 18.6 |
| 52.2 to 54.2 | 1.3 | 3.8 | 12.3 | 21.8 | 31.5 | 15.4 |
| 54.2 to 56.2 | 1.0 | 2.6 | 8.2 | 17.2 | 23.0 | 11.2 |
| 56.2 to 58.2 | 0.9 | 2.2 | 7.3 | 13.4 | 20.1 | 9.3 |
| 58.2 to 60.2 | 0.8 | 2.4 | 7.9 | 13.5 | 20.9 | 9.6 |
| 60.2 to 62.2 | 0.9 | 2.4 | 8.0 | 14.3 | 21.4 | 9.8 |
| 62.2 to 64.3 | 0.8 | 2.7 | 8.2 | 14.0 | 20.2 | 9.6 |
| 64.3 to 66.3 | 0.4 | 2.9 | 8.7 | 15.8 | 21.2 | 8.7 |
| 66.3 to 68.3 | 0.2 | 1.9 | 3.9 | 5.7 | 11.7 | 4.0 |
| 68.3 to 70.3 | 0.3 | 1.6 | 3.9 | 6.0 | 10.1 | 3.7 |
| 70.3 to 72.3 | 0.7 | 2.9 | 8.1 | 14.7 | 20.5 | 7.9 |
| 72.3 to 74.3 | 0.1 | 0.7 | 1.6 | 3.1 | 4.7 | 1.6 |
| 74.3 to 76.3 | 0.5 | 2.4 | 6.7 | 11.8 | 16.1 | 5.7 |
| 76.3 to 78.3 | 0.3 | 1.5 | 4.0 | 6.6 | 10.1 | 3.6 |

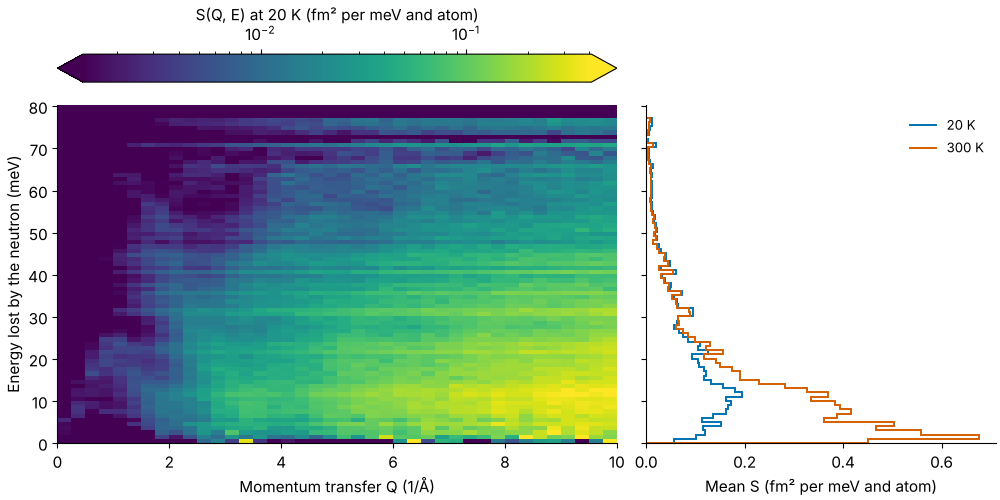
The coherent one-phonon scattering by a powder of S3 at 20 K (left, on a logarithmic scale), and its mean over Q from 2 to 10 1/Å at two temperatures (right). The speckle comes from sampling 100 vectors in each shell of Q.

These are the peaks of the mean spectrum at 20 K. A peak is a bin, 1.00 meV wide, that stands over three combined standard errors above the dip between it and any higher one. The search starts after the first bin that lies wholly above 0.1 THz, and at most the ten highest are listed.

| Energy (meV) | THz | S (fm² per meV and atom) | Standard error of S over ten batches of directions |
| --- | --- | --- | --- |
| 4.5 | 1.09 | 0.1514 | ±0.0042 |
| 11.5 | 2.79 | 0.1947 | ±0.0026 |
| 21.6 | 5.22 | 0.1263 | ±0.0017 |
| 31.6 | 7.65 | 0.0954 | ±0.0009 |
| 35.6 | 8.62 | 0.0736 | ±0.0011 |
| 40.7 | 9.83 | 0.0607 | ±0.0011 |
| 42.7 | 10.32 | 0.0475 | ±0.0007 |
| 48.7 | 11.77 | 0.0213 | ±0.0003 |
| 50.7 | 12.26 | 0.0216 | ±0.0004 |
| 70.8 | 17.11 | 0.0205 | ±0.0004 |

### Limits

The bars cover the sampling alone. Incoherent scattering, absorption, scattering by several phonons and the modes' widths are left out, as is which Q and E an instrument can reach. With the force constants interpolated between the supercell's own wave vectors, S3 has imaginary modes down to 0.59i THz, which are left out of any sum that meets them. At q = (−1/2, 0, −1/2) in the conventional cell's reciprocal axes, interpolation gives 0.59i THz, and a supercell that holds that wave vector gives 0.65i THz. So the structure may distort when cold, and values that hang on the lowest modes are unsure. No separate long-range electric term is added to the phonons, so the splitting of longitudinal from transverse optical modes is missing at Γ and rough near it. Neutrons are strongly absorbed by natural Dy, and that absorption is left out.

## Powder patterns and thermal motion of polymorph S3

DFT here is VASP in r²SCAN+rVV10.

The phonons here are calculated in the learned interatomic potential that was used for the structure search.

A powder pattern is how a laboratory would recognise the phase. The lines' places follow from the cell by Bragg's law, λ = 2d sin θ, and their strengths from the structure factor F = Σ f·exp(−2π² g·U·g)·exp(2πi g·r), summed over the atoms. Here g is the reciprocal vector of length 1/d, r an atom's place, U its tensor of mean square displacements, and f its scattering strength. For X-rays f starts at the atomic number and falls with sin θ/λ, and for neutrons it's a fixed length, which doesn't grow with the atomic number. Both come from standard tables for neutral, natural atoms. The wavelength is set to λ = 1.5406 Å (copper Kα₁) throughout.

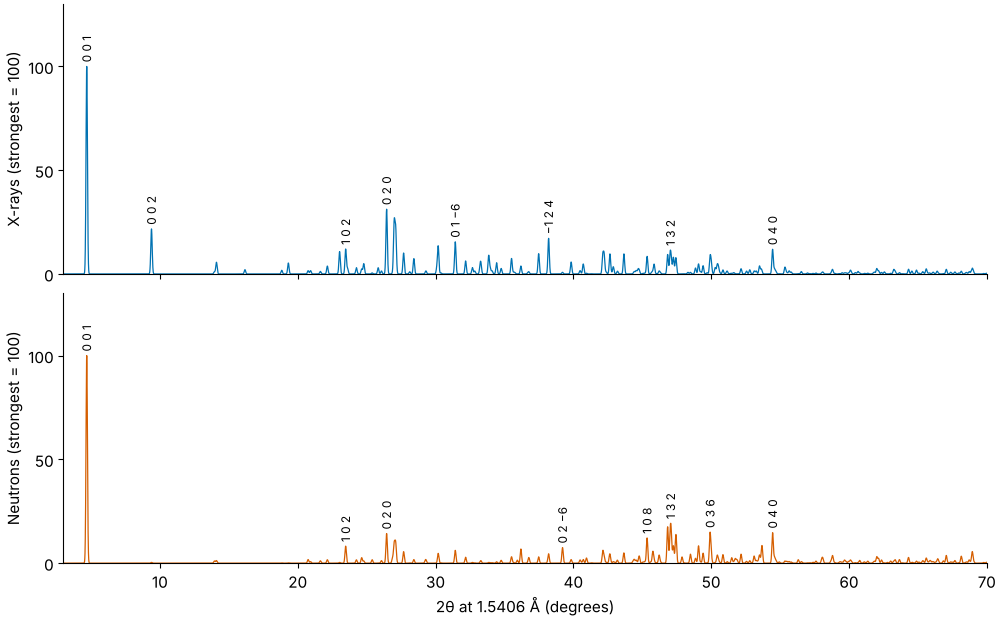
The calculated powder pattern of S3, for X-rays (top) and neutrons (bottom). Lines are given a full width of 0.12°, and some strong peaks are labelled, in the conventional cell of S3, by the reflection that adds the most at their top.

### Polymorph S3

DFT's static cell, in P1, has a = 4.273, b = 6.695 and c = 18.788 Å, with α = 90.0°, β = 94.2° and γ = 90.0°. The thermal strain comes from the learned potential's phonons in twelve strained cells. To first order it is the elastic compliance times Σ E·γ/V, where E is a mode's energy with its zero-point part, γ its Grüneisen tensor and V the volume. At 300 K that gives 0.36%, 0.59% and 0.48% along a, b and c. The cell then has a = 4.289, b = 6.734 and c = 18.878 Å, with α = 90.0°, β = 94.4° and γ = 90.0°, which is 1.4% larger in volume. The fractional coordinates are left as DFT's.

#### Thermal motion

An atom of mass m has U = Σ E·e·e*/(m·ω²), averaged over the mesh's wave vectors and summed over the branches, where E is a mode's energy with its zero-point part and e the atom's part of its eigenvector. These come from the learned potential's harmonic phonons, on a mesh of 14×10×4. A finite mesh misses a little of the longest waves' motion. At 300 K the distinct sites have the following, in Å², with B = 8π²U for the mean.

| Element and Wyckoff letter | x | y | z | Least U | Middle | Greatest | Mean U | B |
| --- | --- | --- | --- | --- | --- | --- | --- | --- |
| F a | 0.0530 | 0.2594 | 0.1429 | 0.0062 | 0.0080 | 0.0084 | 0.0075 | 0.60 |
| F a | 0.5050 | 0.1272 | 0.8528 | 0.0054 | 0.0076 | 0.0116 | 0.0082 | 0.65 |
| F a | 0.9917 | 0.6378 | 0.7967 | 0.0053 | 0.0106 | 0.0134 | 0.0098 | 0.77 |
| F a | 0.5836 | 0.7508 | 0.1961 | 0.0065 | 0.0081 | 0.0122 | 0.0089 | 0.71 |
| F a | 0.8265 | 0.7535 | 0.0259 | 0.0053 | 0.0077 | 0.0109 | 0.0080 | 0.63 |
| F a | 0.8266 | 0.1300 | 0.0259 | 0.0053 | 0.0077 | 0.0109 | 0.0080 | 0.63 |
| F a | 0.3100 | 0.2543 | 0.9668 | 0.0050 | 0.0075 | 0.0111 | 0.0079 | 0.62 |
| F a | 0.3100 | 0.6292 | 0.9668 | 0.0050 | 0.0075 | 0.0111 | 0.0079 | 0.62 |
| F a | 0.8222 | 0.4418 | 0.9182 | 0.0065 | 0.0101 | 0.0109 | 0.0092 | 0.73 |
| F a | 0.3613 | 0.9418 | 0.0747 | 0.0068 | 0.0091 | 0.0118 | 0.0092 | 0.73 |
| F a | 0.9913 | 0.2460 | 0.7967 | 0.0053 | 0.0106 | 0.0134 | 0.0098 | 0.77 |
| F a | 0.5837 | 0.1328 | 0.1961 | 0.0065 | 0.0081 | 0.0122 | 0.0089 | 0.71 |
| F a | 0.0961 | 0.9422 | 0.2527 | 0.0094 | 0.0104 | 0.0194 | 0.0131 | 1.03 |
| F a | 0.4457 | 0.9424 | 0.3862 | 0.0085 | 0.0250 | 0.0261 | 0.0198 | 1.57 |
| F a | 0.7668 | 0.1488 | 0.6717 | 0.0081 | 0.0108 | 0.0221 | 0.0137 | 1.08 |
| F a | 0.7653 | 0.7361 | 0.6719 | 0.0081 | 0.0108 | 0.0221 | 0.0137 | 1.08 |
| F a | 0.2416 | 0.4420 | 0.2666 | 0.0088 | 0.0098 | 0.0149 | 0.0111 | 0.88 |
| F a | 0.5052 | 0.7562 | 0.8527 | 0.0054 | 0.0076 | 0.0116 | 0.0082 | 0.65 |
| F a | 0.7780 | 0.2361 | 0.3237 | 0.0084 | 0.0114 | 0.0240 | 0.0146 | 1.15 |
| F a | 0.1004 | 0.4435 | 0.6098 | 0.0077 | 0.0250 | 0.0250 | 0.0192 | 1.52 |
| F a | 0.5418 | 0.4417 | 0.0906 | 0.0064 | 0.0093 | 0.0103 | 0.0087 | 0.68 |
| F a | 0.9881 | 0.9417 | 0.9038 | 0.0060 | 0.0098 | 0.0106 | 0.0088 | 0.69 |
| F a | 0.4464 | 0.4412 | 0.7417 | 0.0073 | 0.0155 | 0.0229 | 0.0153 | 1.21 |
| F a | 0.0530 | 0.6240 | 0.1429 | 0.0062 | 0.0080 | 0.0084 | 0.0075 | 0.60 |
| F a | 0.7782 | 0.6486 | 0.3237 | 0.0084 | 0.0114 | 0.0240 | 0.0146 | 1.15 |
| F a | 0.3063 | 0.9422 | 0.7287 | 0.0083 | 0.0094 | 0.0142 | 0.0106 | 0.84 |
| Dy a | 0.8173 | 0.9419 | 0.7856 | 0.0039 | 0.0047 | 0.0055 | 0.0047 | 0.37 |
| Dy a | 0.7257 | 0.4419 | 0.2094 | 0.0045 | 0.0049 | 0.0073 | 0.0056 | 0.44 |
| Dy a | 0.4905 | 0.9417 | 0.9552 | 0.0035 | 0.0041 | 0.0052 | 0.0042 | 0.34 |
| Dy a | 0.0250 | 0.4417 | 0.0385 | 0.0037 | 0.0039 | 0.0052 | 0.0042 | 0.34 |
| Dy a | 0.8767 | 0.9418 | 0.1285 | 0.0039 | 0.0046 | 0.0072 | 0.0052 | 0.41 |
| Dy a | 0.3101 | 0.4418 | 0.8645 | 0.0035 | 0.0043 | 0.0056 | 0.0045 | 0.35 |
| Au a | 0.7696 | 0.9424 | 0.3191 | 0.0060 | 0.0068 | 0.0106 | 0.0078 | 0.62 |
| Au a | 0.7769 | 0.4424 | 0.6769 | 0.0056 | 0.0065 | 0.0090 | 0.0070 | 0.55 |
| Au a | 0.2554 | 0.4429 | 0.3842 | 0.0063 | 0.0151 | 0.0166 | 0.0127 | 1.00 |
| Au a | 0.7804 | 0.9434 | 0.5197 | 0.0074 | 0.0190 | 0.0360 | 0.0208 | 1.65 |
| Au a | 0.2729 | 0.1939 | 0.4980 | 0.0087 | 0.0179 | 0.0211 | 0.0159 | 1.26 |
| Au a | 0.2727 | 0.6930 | 0.4978 | 0.0088 | 0.0179 | 0.0211 | 0.0159 | 1.26 |
| Au a | 0.2896 | 0.9432 | 0.6112 | 0.0062 | 0.0149 | 0.0167 | 0.0126 | 1.00 |
| Au a | 0.7650 | 0.4434 | 0.4756 | 0.0075 | 0.0193 | 0.0359 | 0.0209 | 1.65 |

| T (K) | Mean U of F | Mean U of Dy | Mean U of Au |
| --- | --- | --- | --- |
| 0 | 0.0037 | 0.0009 | 0.0013 |
| 100 | 0.0050 | 0.0018 | 0.0049 |
| 200 | 0.0078 | 0.0032 | 0.0095 |
| 300 | 0.0109 | 0.0047 | 0.0142 |
| 400 | 0.0141 | 0.0063 | 0.0189 |
| 600 | 0.0207 | 0.0094 | 0.0283 |
| 900 | 0.0307 | 0.0140 | 0.0425 |

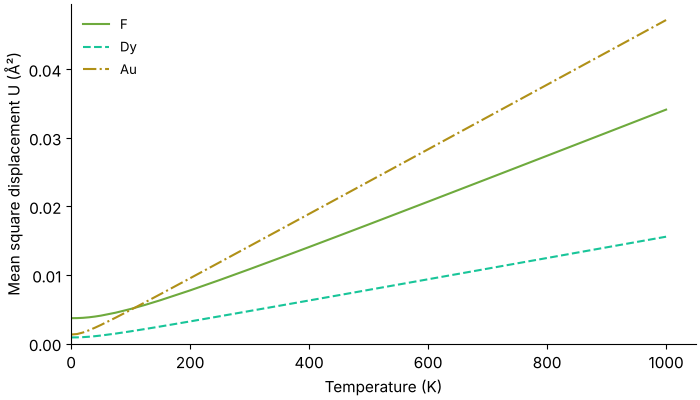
The harmonic mean square displacement along one direction in S3, averaged over directions and over each element's atoms. What remains at 0 K is zero-point motion.

#### The strongest X-ray line, worked through

For 0 0 1, d = 18.8234 Å, so 2θ = 4.69° and sin θ/λ = 0.0266 per Å. Each element's sum is over its atoms in the calculated cell of 40, and holds their phases and thermal factors.

| Element | f (electrons) | Sum, real part | Imaginary part |
| --- | --- | --- | --- |
| F | 8.95 | 7.378 | −0.170 |
| Dy | 65.57 | 3.755 | −0.075 |
| Au | 78.66 | −6.353 | 0.089 |

Adding f times each sum gives |F| = 187.5 electrons. The line's strength is |F|² times the number of equivalent reflections, 2, times the Lorentz and polarisation factor (1 + cos²2θ)/(sin²θ·cos θ) = 1191.3. Neutrons have the same form without the factor 1 + cos²2θ.

#### Lines

From 2θ = 3.1° to 70°, 166 distinct reflections reach 1% of the strongest for X-rays or for neutrons. These are the 150 strongest. Reflections that overlap are listed apart.

| h k l | d (Å) | 2θ (°) | Equivalents | X-ray F (electrons) | X-ray strength (strongest = 100) | Neutron F (fm) | Neutron strength (strongest = 100) |
| --- | --- | --- | --- | --- | --- | --- | --- |
| 0 0 1 | 18.8234 | 4.69 | 2 | 187.5 | 100.0 | 56.7 | 100.0 |
| 0 0 2 | 9.4117 | 9.39 | 2 | 175.4 | 21.7 | 6.8 | 0.4 |
| 0 0 3 | 6.2745 | 14.10 | 2 | 134.9 | 5.6 | 18.8 | 1.2 |
| 0 0 4 | 4.7059 | 18.84 | 2 | 101.3 | 1.8 | 7.7 | 0.1 |
| 0 1 −3 | 4.5909 | 19.32 | 2 | 127.3 | 2.6 | 6.2 | 0.1 |
| 0 1 3 | 4.5903 | 19.32 | 2 | 127.4 | 2.6 | 6.2 | 0.1 |
| 1 0 0 | 4.2762 | 20.76 | 2 | 106.0 | 1.6 | 32.6 | 1.7 |
| 1 0 −1 | 4.2403 | 20.93 | 2 | 107.9 | 1.6 | 21.3 | 0.7 |
| 1 0 1 | 4.1030 | 21.64 | 2 | 97.8 | 1.2 | 27.4 | 1.1 |
| 1 0 −2 | 4.0100 | 22.15 | 2 | 176.1 | 3.8 | 33.6 | 1.6 |
| 0 1 −4 | 3.8575 | 23.04 | 2 | 218.5 | 5.4 | 11.4 | 0.2 |
| 0 1 4 | 3.8571 | 23.04 | 2 | 218.5 | 5.4 | 11.5 | 0.2 |
| 1 0 2 | 3.7861 | 23.48 | 2 | 331.9 | 11.9 | 80.0 | 8.2 |
| 0 0 5 | 3.7647 | 23.61 | 2 | 156.9 | 2.6 | 3.1 | 0.0 |
| 1 0 −3 | 3.6660 | 24.26 | 2 | 172.7 | 3.0 | 36.3 | 1.6 |
| 1 −1 0 | 3.6099 | 24.64 | 2 | 109.8 | 1.2 | 33.5 | 1.3 |
| 1 1 0 | 3.6098 | 24.64 | 2 | 110.1 | 1.2 | 33.6 | 1.3 |
| −1 1 1 | 3.5882 | 24.79 | 2 | 159.8 | 2.5 | 21.3 | 0.5 |
| 1 1 −1 | 3.5882 | 24.79 | 2 | 160.4 | 2.5 | 21.3 | 0.5 |
| 1 1 −2 | 3.4454 | 25.84 | 2 | 130.0 | 1.5 | 5.7 | 0.0 |
| −1 1 2 | 3.4453 | 25.84 | 2 | 129.9 | 1.5 | 5.8 | 0.0 |
| 1 0 3 | 3.4146 | 26.08 | 2 | 128.4 | 1.4 | 34.1 | 1.2 |
| 0 2 0 | 3.3670 | 26.45 | 2 | 607.9 | 31.2 | 118.1 | 14.2 |
| 0 2 −1 | 3.3144 | 26.88 | 2 | 41.8 | 0.1 | 33.7 | 1.1 |
| 0 2 1 | 3.3143 | 26.88 | 2 | 42.2 | 0.1 | 33.7 | 1.1 |
| 1 −1 2 | 3.3003 | 26.99 | 2 | 374.4 | 11.3 | 64.5 | 4.1 |
| 1 1 2 | 3.3001 | 27.00 | 2 | 374.0 | 11.3 | 64.5 | 4.1 |
| 1 0 −4 | 3.2921 | 27.06 | 2 | 256.3 | 5.3 | 56.4 | 3.1 |
| 0 1 −5 | 3.2862 | 27.11 | 2 | 336.8 | 9.1 | 62.8 | 3.8 |
| 0 1 5 | 3.2859 | 27.12 | 2 | 336.6 | 9.1 | 62.8 | 3.8 |
| 1 1 −3 | 3.2198 | 27.68 | 2 | 256.5 | 5.0 | 54.4 | 2.8 |
| −1 1 3 | 3.2197 | 27.68 | 2 | 256.6 | 5.0 | 54.4 | 2.8 |
| 0 0 6 | 3.1372 | 28.43 | 2 | 319.8 | 7.4 | 43.9 | 1.7 |
| 0 2 −3 | 2.9670 | 30.10 | 2 | 144.7 | 1.3 | 4.1 | 0.0 |
| 0 2 3 | 2.9667 | 30.10 | 2 | 145.4 | 1.4 | 4.4 | 0.0 |
| 1 1 −4 | 2.9576 | 30.19 | 2 | 321.0 | 6.6 | 54.5 | 2.4 |
| −1 1 4 | 2.9575 | 30.19 | 2 | 321.3 | 6.6 | 54.4 | 2.3 |
| 0 1 −6 | 2.8439 | 31.43 | 2 | 364.2 | 7.7 | 64.7 | 3.1 |
| 0 1 6 | 2.8436 | 31.43 | 2 | 364.3 | 7.8 | 64.8 | 3.1 |
| 1 −1 4 | 2.7793 | 32.18 | 2 | 237.2 | 3.1 | 44.9 | 1.4 |
| 1 1 4 | 2.7791 | 32.18 | 2 | 238.1 | 3.1 | 45.0 | 1.4 |
| 0 2 −4 | 2.7384 | 32.67 | 2 | 169.0 | 1.5 | 15.9 | 0.2 |
| 0 2 4 | 2.7381 | 32.68 | 2 | 169.1 | 1.5 | 16.0 | 0.2 |
| 1 0 5 | 2.7246 | 32.85 | 2 | 161.9 | 1.4 | 14.3 | 0.1 |
| 1 1 −5 | 2.6936 | 33.23 | 2 | 172.0 | 1.5 | 12.1 | 0.1 |
| −1 1 5 | 2.6935 | 33.24 | 2 | 171.3 | 1.5 | 12.3 | 0.1 |
| 0 0 7 | 2.6891 | 33.29 | 2 | 282.8 | 4.1 | 41.0 | 1.1 |
| 1 −2 0 | 2.6454 | 33.86 | 2 | 297.5 | 4.4 | 16.1 | 0.2 |
| 1 2 0 | 2.6453 | 33.86 | 2 | 297.7 | 4.4 | 16.0 | 0.2 |
| −1 2 1 | 2.6368 | 33.97 | 2 | 158.9 | 1.2 | 11.4 | 0.1 |
| 1 2 −1 | 2.6368 | 33.97 | 2 | 161.2 | 1.3 | 12.2 | 0.1 |
| 1 0 −6 | 2.6268 | 34.11 | 2 | 171.8 | 1.4 | 18.2 | 0.2 |
| 1 −2 1 | 2.6029 | 34.43 | 2 | 238.5 | 2.7 | 23.3 | 0.3 |
| 1 2 1 | 2.6027 | 34.43 | 2 | 236.0 | 2.7 | 22.9 | 0.3 |
| 1 2 −2 | 2.5786 | 34.76 | 2 | 165.6 | 1.3 | 33.0 | 0.7 |
| −1 2 2 | 2.5785 | 34.76 | 2 | 170.0 | 1.4 | 33.7 | 0.7 |
| 1 −1 5 | 2.5258 | 35.51 | 2 | 288.8 | 3.7 | 51.2 | 1.5 |
| 1 1 5 | 2.5256 | 35.52 | 2 | 288.8 | 3.7 | 51.2 | 1.5 |
| 1 2 −3 | 2.4798 | 36.19 | 2 | 212.0 | 1.9 | 77.7 | 3.4 |
| −1 2 3 | 2.4798 | 36.20 | 2 | 209.3 | 1.9 | 77.5 | 3.4 |
| 1 0 6 | 2.4423 | 36.77 | 2 | 152.3 | 1.0 | 69.2 | 2.6 |
| 1 −2 3 | 2.3976 | 37.48 | 2 | 350.6 | 4.9 | 53.1 | 1.5 |
| 1 2 3 | 2.3974 | 37.48 | 2 | 350.2 | 4.9 | 53.5 | 1.5 |
| 1 2 −4 | 2.3539 | 38.20 | 2 | 457.8 | 8.0 | 64.7 | 2.2 |
| −1 2 4 | 2.3538 | 38.20 | 2 | 457.7 | 8.0 | 64.4 | 2.1 |
| 0 0 8 | 2.3529 | 38.22 | 2 | 178.2 | 1.2 | 19.4 | 0.2 |
| 0 2 −6 | 2.2954 | 39.22 | 2 | 64.9 | 0.2 | 78.4 | 3.0 |
| 0 2 6 | 2.2952 | 39.22 | 2 | 64.3 | 0.1 | 78.2 | 3.0 |
| 1 −2 4 | 2.2610 | 39.84 | 2 | 289.1 | 2.9 | 43.0 | 0.9 |
| 1 2 4 | 2.2608 | 39.84 | 2 | 287.0 | 2.9 | 41.9 | 0.8 |
| 1 2 −5 | 2.2142 | 40.72 | 2 | 267.2 | 2.4 | 43.1 | 0.9 |
| −1 2 5 | 2.2140 | 40.72 | 2 | 271.1 | 2.4 | 44.4 | 0.9 |
| 1 0 7 | 2.2020 | 40.95 | 2 | 102.5 | 0.3 | 73.8 | 2.5 |
| 2 0 −1 | 2.1428 | 42.14 | 2 | 532.7 | 8.7 | 114.9 | 5.7 |
| 2 0 0 | 2.1381 | 42.23 | 2 | 536.5 | 8.8 | 80.3 | 2.8 |
| 1 −2 5 | 2.1181 | 42.65 | 2 | 397.0 | 4.7 | 66.2 | 1.8 |
| 1 2 5 | 2.1179 | 42.66 | 2 | 400.0 | 4.8 | 67.1 | 1.9 |
| 2 0 1 | 2.1065 | 42.90 | 2 | 343.2 | 3.5 | 40.8 | 0.7 |
| 1 2 −6 | 2.0711 | 43.67 | 2 | 409.9 | 4.8 | 72.8 | 2.1 |
| −1 2 6 | 2.0710 | 43.67 | 2 | 406.5 | 4.7 | 72.1 | 2.1 |
| −2 1 2 | 2.0223 | 44.78 | 2 | 173.8 | 0.8 | 66.0 | 1.7 |
| 2 1 −2 | 2.0223 | 44.78 | 2 | 174.2 | 0.8 | 66.0 | 1.7 |
| 1 0 8 | 1.9982 | 45.35 | 2 | 544.7 | 7.7 | 178.8 | 12.1 |
| 2 1 −3 | 1.9809 | 45.77 | 2 | 98.1 | 0.2 | 85.0 | 2.7 |
| −2 1 3 | 1.9809 | 45.77 | 2 | 100.2 | 0.3 | 85.3 | 2.7 |
| 1 −2 6 | 1.9771 | 45.86 | 2 | 278.8 | 2.0 | 39.1 | 0.6 |
| 1 2 6 | 1.9769 | 45.87 | 2 | 275.2 | 1.9 | 37.7 | 0.5 |
| 2 −1 2 | 1.9625 | 46.22 | 2 | 165.0 | 0.7 | 72.1 | 1.9 |
| 2 1 2 | 1.9624 | 46.22 | 2 | 165.7 | 0.7 | 72.1 | 1.9 |
| 1 0 −9 | 1.9380 | 46.84 | 2 | 622.1 | 9.4 | 220.8 | 17.5 |
| 1 −3 2 | 1.9309 | 47.02 | 2 | 390.9 | 3.7 | 128.8 | 5.9 |
| 1 3 2 | 1.9308 | 47.03 | 2 | 389.6 | 3.6 | 128.2 | 5.9 |
| 0 3 −5 | 1.9281 | 47.10 | 2 | 360.9 | 3.1 | 129.4 | 6.0 |
| 0 3 5 | 1.9279 | 47.10 | 2 | 360.5 | 3.1 | 129.5 | 6.0 |
| 2 0 −5 | 1.9232 | 47.22 | 2 | 263.7 | 1.6 | 69.3 | 1.7 |
| 2 1 −4 | 1.9216 | 47.26 | 2 | 377.0 | 3.4 | 99.3 | 3.5 |
| −2 1 4 | 1.9216 | 47.26 | 2 | 376.5 | 3.4 | 99.0 | 3.5 |
| 1 −1 8 | 1.9157 | 47.42 | 2 | 309.7 | 2.3 | 91.1 | 2.9 |
| 1 1 8 | 1.9156 | 47.42 | 2 | 309.2 | 2.2 | 91.0 | 2.9 |
| 1 3 −3 | 1.9143 | 47.45 | 2 | 284.2 | 1.9 | 111.6 | 4.4 |
| −1 3 3 | 1.9143 | 47.46 | 2 | 284.3 | 1.9 | 111.6 | 4.4 |
| 2 −1 3 | 1.8981 | 47.88 | 2 | 12.9 | 0.0 | 65.6 | 1.5 |
| 2 1 3 | 1.8981 | 47.89 | 2 | 9.7 | 0.0 | 65.5 | 1.5 |
| 1 −3 3 | 1.8758 | 48.49 | 2 | 131.0 | 0.4 | 80.2 | 2.2 |
| 1 3 3 | 1.8756 | 48.50 | 2 | 131.2 | 0.4 | 79.9 | 2.2 |
| 1 1 −9 | 1.8624 | 48.86 | 2 | 255.1 | 1.4 | 59.2 | 1.2 |
| −1 1 9 | 1.8624 | 48.86 | 2 | 255.2 | 1.4 | 59.1 | 1.2 |
| 1 3 −4 | 1.8546 | 49.08 | 2 | 332.9 | 2.4 | 112.1 | 4.2 |
| −1 3 4 | 1.8545 | 49.08 | 2 | 334.7 | 2.4 | 112.4 | 4.2 |
| 1 −2 7 | 1.8430 | 49.41 | 2 | 305.0 | 2.0 | 85.7 | 2.4 |
| 1 2 7 | 1.8428 | 49.42 | 2 | 304.8 | 2.0 | 85.8 | 2.4 |
| 0 3 −6 | 1.8256 | 49.91 | 2 | 398.2 | 3.3 | 142.3 | 6.5 |
| 0 3 6 | 1.8254 | 49.92 | 2 | 398.4 | 3.3 | 142.5 | 6.5 |
| 1 0 9 | 1.8247 | 49.94 | 2 | 258.7 | 1.4 | 63.6 | 1.3 |
| 2 −1 4 | 1.8224 | 50.01 | 2 | 340.8 | 2.4 | 69.3 | 1.5 |
| 2 1 4 | 1.8224 | 50.01 | 2 | 340.2 | 2.4 | 69.3 | 1.5 |
| 0 1 −10 | 1.8129 | 50.29 | 2 | 272.7 | 1.5 | 21.8 | 0.2 |
| 0 1 10 | 1.8128 | 50.29 | 2 | 272.6 | 1.5 | 21.6 | 0.1 |
| −2 2 1 | 1.8078 | 50.44 | 2 | 235.4 | 1.1 | 47.9 | 0.7 |
| 2 −2 0 | 1.8050 | 50.53 | 2 | 275.0 | 1.5 | 48.1 | 0.7 |
| 2 2 0 | 1.8049 | 50.53 | 2 | 276.6 | 1.6 | 48.5 | 0.7 |
| −2 2 2 | 1.7941 | 50.85 | 2 | 220.0 | 1.0 | 81.2 | 2.1 |
| 2 2 −2 | 1.7941 | 50.85 | 2 | 219.7 | 1.0 | 81.2 | 2.1 |
| 1 0 −10 | 1.7734 | 51.49 | 2 | 116.8 | 0.3 | 92.5 | 2.6 |
| 2 −2 2 | 1.7520 | 52.17 | 2 | 257.5 | 1.3 | 85.0 | 2.2 |
| 2 2 2 | 1.7519 | 52.17 | 2 | 258.0 | 1.3 | 85.0 | 2.2 |
| 0 0 11 | 1.7112 | 53.51 | 2 | 462.1 | 3.8 | 115.9 | 3.9 |
| 2 0 6 | 1.7073 | 53.64 | 2 | 350.4 | 2.2 | 69.3 | 1.4 |
| 2 −2 3 | 1.7057 | 53.69 | 2 | 88.1 | 0.1 | 109.8 | 3.4 |
| 2 2 3 | 1.7056 | 53.70 | 2 | 85.0 | 0.1 | 110.0 | 3.5 |
| 0 4 0 | 1.6835 | 54.46 | 2 | 758.9 | 9.9 | 214.1 | 12.8 |
| 1 2 −9 | 1.6797 | 54.59 | 2 | 256.0 | 1.1 | 69.2 | 1.3 |
| −1 2 9 | 1.6796 | 54.60 | 2 | 255.8 | 1.1 | 69.2 | 1.3 |
| 0 1 −11 | 1.6586 | 55.35 | 2 | 300.8 | 1.5 | 42.8 | 0.5 |
| 0 1 11 | 1.6585 | 55.35 | 2 | 300.7 | 1.5 | 42.6 | 0.5 |
| 1 0 −11 | 1.6322 | 56.32 | 2 | 92.6 | 0.1 | 78.9 | 1.6 |
| 0 0 12 | 1.5686 | 58.82 | 2 | 157.9 | 0.4 | 70.2 | 1.2 |
| 2 3 −4 | 1.4953 | 62.01 | 2 | 317.0 | 1.3 | 82.0 | 1.5 |
| −2 3 4 | 1.4953 | 62.01 | 2 | 316.7 | 1.3 | 82.0 | 1.5 |
| 1 −3 8 | 1.4926 | 62.14 | 2 | 244.9 | 0.8 | 70.9 | 1.1 |
| 1 3 8 | 1.4924 | 62.15 | 2 | 242.1 | 0.7 | 70.4 | 1.1 |
| 2 0 −10 | 1.4695 | 63.23 | 2 | 305.3 | 1.1 | 51.9 | 0.6 |
| 2 −3 4 | 1.4472 | 64.32 | 2 | 310.7 | 1.1 | 77.2 | 1.3 |
| 2 3 4 | 1.4471 | 64.32 | 2 | 309.0 | 1.1 | 76.6 | 1.3 |
| 0 2 −12 | 1.4219 | 65.60 | 2 | 327.2 | 1.2 | 76.0 | 1.2 |
| 0 2 12 | 1.4218 | 65.61 | 2 | 327.4 | 1.2 | 76.1 | 1.2 |
| 2 3 −7 | 1.3749 | 68.15 | 2 | 243.3 | 0.6 | 86.7 | 1.5 |
| −2 3 7 | 1.3749 | 68.15 | 2 | 244.6 | 0.6 | 87.6 | 1.5 |
| 0 3 −11 | 1.3609 | 68.94 | 2 | 321.9 | 1.1 | 115.4 | 2.6 |
| 0 3 11 | 1.3608 | 68.95 | 2 | 321.7 | 1.1 | 115.3 | 2.6 |

### Limits

Texture, absorption, anomalous scattering and diffuse scattering are left out. Neutrons are strongly absorbed by natural Dy, and that absorption is left out. With the force constants interpolated between the supercell's own wave vectors, S3 has imaginary modes down to 0.59i THz, which are left out of any sum that meets them. At q = (−1/2, 0, −1/2) in the conventional cell's reciprocal axes, interpolation gives 0.59i THz, and a supercell that holds that wave vector gives 0.65i THz. So the structure may distort when cold, and values that hang on the lowest modes are unsure. No separate long-range electric term is added to the phonons, so the splitting of longitudinal from transverse optical modes is missing at Γ and rough near it.

## Local structure and the atoms' vibrations of polymorph S3

The phonons here are calculated in the learned interatomic potential that was used for the structure search.

Total scattering and X-ray absorption fine structure see distances between atoms, blurred by vibration. Neighbours tend to move together, so the blur is less than their separate motions would give. For two atoms joined by the unit vector d, the mean square relative displacement is σ² = d·U₁·d + d·U₂·d − 2⟨(d·u₁)(d·u₂)⟩, where U is an atom's own mean square displacement and the last term is summed over all the phonons with their phases.

### Polymorph S3

The phonons are the learned potential's, from a supercell of 3240 atoms and a mesh of 14×10×4 wave vectors. Distances are those of its static structure, with no thermal expansion.

#### Near contacts

Each row is a set of contacts that symmetry makes equal, in the first shell of its two elements. Two elements are listed if their shortest distance is within 1.25 times the larger of their nearest-neighbour distances. A shell ends at the widest gap in their distances that begins within 1.35 times the shortest. σ² is in Å². The last column is the share of the two atoms' separate motion at 300 K that their moving together removes.

| Pair | Length (Å) | In the primitive cell | σ² at 20 K | σ² at 100 K | σ² at 200 K | σ² at 300 K | σ² at 450 K | σ² at 600 K | Correlation |
| --- | --- | --- | --- | --- | --- | --- | --- | --- | --- |
| Dy–F | 2.180 | 2 | 0.0026 | 0.0027 | 0.0032 | 0.0039 | 0.0053 | 0.0068 | 67% |
| Dy–F | 2.188 | 2 | 0.0026 | 0.0027 | 0.0032 | 0.0039 | 0.0053 | 0.0068 | 60% |
| Dy–F | 2.207 | 2 | 0.0026 | 0.0027 | 0.0033 | 0.0041 | 0.0056 | 0.0072 | 58% |
| Dy–F | 2.234 | 2 | 0.0029 | 0.0031 | 0.0037 | 0.0048 | 0.0065 | 0.0084 | 59% |
| Dy–F | 2.255 | 2 | 0.0027 | 0.0029 | 0.0035 | 0.0045 | 0.0061 | 0.0078 | 49% |
| Dy–F | 2.263 | 2 | 0.0029 | 0.0031 | 0.0038 | 0.0049 | 0.0067 | 0.0087 | 55% |
| Dy–F | 2.269 | 2 | 0.0028 | 0.0030 | 0.0037 | 0.0047 | 0.0065 | 0.0084 | 48% |
| Dy–F | 2.277 | 2 | 0.0028 | 0.0030 | 0.0038 | 0.0048 | 0.0066 | 0.0085 | 50% |
| Dy–F | 2.281 | 2 | 0.0029 | 0.0030 | 0.0038 | 0.0049 | 0.0067 | 0.0086 | 51% |
| Dy–F | 2.282 | 2 | 0.0029 | 0.0031 | 0.0039 | 0.0050 | 0.0069 | 0.0089 | 46% |
| Dy–F | 2.283 | 2 | 0.0032 | 0.0034 | 0.0043 | 0.0056 | 0.0078 | 0.0100 | 53% |
| Dy–F | 2.291 | 1 | 0.0031 | 0.0034 | 0.0043 | 0.0057 | 0.0079 | 0.0102 | 44% |
| Dy–F | 2.293 | 2 | 0.0032 | 0.0035 | 0.0044 | 0.0058 | 0.0081 | 0.0105 | 51% |
| Dy–F | 2.314 | 2 | 0.0031 | 0.0034 | 0.0043 | 0.0057 | 0.0079 | 0.0102 | 47% |
| Dy–F | 2.321 | 2 | 0.0033 | 0.0036 | 0.0047 | 0.0061 | 0.0086 | 0.0111 | 50% |
| Dy–F | 2.323 | 2 | 0.0033 | 0.0036 | 0.0046 | 0.0060 | 0.0084 | 0.0109 | 50% |
| Dy–F | 2.343 | 1 | 0.0035 | 0.0038 | 0.0051 | 0.0067 | 0.0094 | 0.0123 | 38% |
| Dy–F | 2.345 | 1 | 0.0031 | 0.0037 | 0.0053 | 0.0072 | 0.0102 | 0.0133 | 50% |
| Dy–F | 2.347 | 1 | 0.0036 | 0.0041 | 0.0056 | 0.0075 | 0.0106 | 0.0138 | 37% |
| Dy–F | 2.350 | 2 | 0.0037 | 0.0041 | 0.0055 | 0.0074 | 0.0105 | 0.0137 | 42% |
| Dy–F | 2.350 | 1 | 0.0035 | 0.0039 | 0.0052 | 0.0070 | 0.0099 | 0.0129 | 37% |
| Dy–F | 2.351 | 1 | 0.0039 | 0.0044 | 0.0060 | 0.0082 | 0.0116 | 0.0152 | 42% |
| Dy–F | 2.352 | 1 | 0.0039 | 0.0044 | 0.0062 | 0.0083 | 0.0119 | 0.0155 | 44% |
| Dy–F | 2.354 | 1 | 0.0037 | 0.0042 | 0.0056 | 0.0076 | 0.0107 | 0.0140 | 41% |
| Dy–F | 2.361 | 1 | 0.0038 | 0.0043 | 0.0060 | 0.0081 | 0.0116 | 0.0151 | 37% |
| Dy–F | 2.362 | 1 | 0.0039 | 0.0044 | 0.0061 | 0.0082 | 0.0117 | 0.0154 | 37% |
| Dy–F | 2.363 | 1 | 0.0040 | 0.0047 | 0.0068 | 0.0092 | 0.0132 | 0.0173 | 46% |
| Dy–F | 2.373 | 1 | 0.0036 | 0.0042 | 0.0058 | 0.0078 | 0.0111 | 0.0146 | 37% |
| Dy–F | 2.377 | 1 | 0.0037 | 0.0042 | 0.0058 | 0.0078 | 0.0110 | 0.0144 | 52% |
| Dy–F | 2.392 | 1 | 0.0040 | 0.0047 | 0.0066 | 0.0090 | 0.0129 | 0.0169 | 34% |
| Dy–F | 2.398 | 1 | 0.0040 | 0.0047 | 0.0067 | 0.0092 | 0.0131 | 0.0172 | 29% |
| Dy–F | 2.410 | 1 | 0.0043 | 0.0053 | 0.0078 | 0.0108 | 0.0155 | 0.0204 | 31% |
| Dy–F | 2.424 | 1 | 0.0044 | 0.0052 | 0.0077 | 0.0106 | 0.0152 | 0.0200 | 31% |
| Dy–F | 2.435 | 2 | 0.0039 | 0.0047 | 0.0068 | 0.0093 | 0.0133 | 0.0174 | 38% |
| Dy–F | 2.440 | 1 | 0.0045 | 0.0056 | 0.0084 | 0.0116 | 0.0168 | 0.0221 | 20% |
| Dy–F | 2.440 | 2 | 0.0040 | 0.0049 | 0.0072 | 0.0100 | 0.0143 | 0.0188 | 38% |
| Au–F | 1.901 | 1 | 0.0016 | 0.0016 | 0.0017 | 0.0018 | 0.0022 | 0.0026 | 88% |
| Au–F | 1.902 | 1 | 0.0016 | 0.0016 | 0.0017 | 0.0018 | 0.0022 | 0.0026 | 90% |
| Au–F | 1.928 | 1 | 0.0016 | 0.0017 | 0.0017 | 0.0019 | 0.0023 | 0.0028 | 86% |
| Au–F | 1.936 | 1 | 0.0017 | 0.0017 | 0.0018 | 0.0020 | 0.0024 | 0.0030 | 89% |
| Au–F | 1.943 | 2 | 0.0018 | 0.0018 | 0.0019 | 0.0021 | 0.0026 | 0.0032 | 85% |
| Au–F | 1.943 | 2 | 0.0018 | 0.0018 | 0.0019 | 0.0021 | 0.0027 | 0.0033 | 86% |
| Au–F | 2.307 | 1 | 0.0039 | 0.0046 | 0.0064 | 0.0087 | 0.0125 | 0.0164 | 43% |
| Au–F | 2.314 | 1 | 0.0039 | 0.0046 | 0.0065 | 0.0089 | 0.0127 | 0.0166 | 42% |

Where a shell is narrow, a measurement sees its thermal σ² and the static variance of its lengths added together. By kind, and split at any gap of over 0.2 Å, these are:

| Pair | Contacts in the primitive cell | Mean length (Å) | Static variance (Å²) | Thermal σ² at 20 K (Å²) | At 300 K | Range of lengths (Å) | Range of σ² at 300 K |
| --- | --- | --- | --- | --- | --- | --- | --- |
| Dy–F | 54 | 2.315 | 0.0049 | 0.0033 | 0.0065 | 2.180 to 2.440 | 0.0039 to 0.0116 |
| Au–F from 1.90 Å | 8 | 1.930 | 0.0003 | 0.0017 | 0.0020 | 1.901 to 1.943 | 0.0018 to 0.0021 |
| Au–F from 2.31 Å | 2 | 2.311 | 0.0000 | 0.0039 | 0.0088 | 2.307 to 2.314 | 0.0087 to 0.0089 |

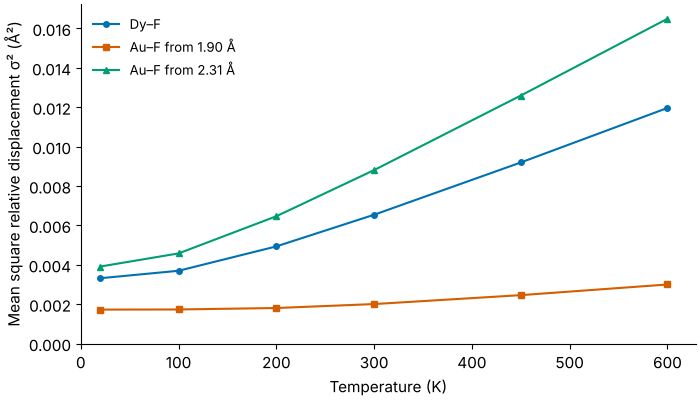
The mean σ² of each kind of near contact in S3. A stiff bond has a small value that rises slowly.

#### Pair distribution

Every pair within 13.5 Å adds a Gaussian of variance σ² at its distance. With ρᵢⱼ(r) the pairs of two elements per Å and per atom, each counted from both of its atoms, ρ the atoms per Å³ and w an element's weight, G(r) = Σ wᵢ·wⱼ·ρᵢⱼ(r)/(⟨w⟩²·r) − 4πr·ρ. Here ρ = 1/13.610. For X-rays w is taken as the atomic number, and for neutrons it is the natural element's scattering length in pymatgen's table. At 300 K, in 1/Å²:

| r (Å) | X-rays | neutrons |
| --- | --- | --- |
| 1.20 | −1.11 | −1.11 |
| 1.30 | −1.20 | −1.20 |
| 1.40 | −1.29 | −1.29 |
| 1.50 | −1.39 | −1.39 |
| 1.60 | −1.48 | −1.48 |
| 1.70 | −1.57 | −1.57 |
| 1.80 | −1.63 | −1.63 |
| 1.90 | −0.72 | −0.71 |
| 2.00 | −1.43 | −1.41 |
| 2.10 | −1.62 | −1.11 |
| 2.20 | −0.24 | 2.66 |
| 2.30 | 0.67 | 5.21 |
| 2.40 | −0.40 | 2.91 |
| 2.50 | −1.22 | 0.86 |
| 2.60 | 1.20 | 0.58 |
| 2.70 | 6.46 | 1.44 |
| 2.80 | 3.96 | 0.80 |
| 2.90 | −0.66 | −0.76 |
| 3.00 | −1.98 | −1.74 |
| 3.10 | −2.13 | −2.20 |
| 3.20 | −2.07 | −2.24 |
| 3.30 | −1.92 | −1.89 |
| 3.40 | −1.90 | −1.53 |
| 3.50 | −1.78 | −1.21 |
| 3.60 | −0.62 | 0.01 |
| 3.70 | −0.71 | −0.13 |
| 3.80 | 1.23 | 1.09 |
| 3.90 | 1.06 | 0.11 |
| 4.00 | 0.26 | −0.25 |
| 4.10 | 1.48 | 1.49 |
| 4.20 | 4.74 | 4.79 |
| 4.30 | 6.47 | 6.17 |
| 4.40 | 3.17 | 2.56 |
| 4.50 | 0.67 | 0.04 |
| 4.60 | −0.12 | −0.36 |
| 4.70 | −0.49 | −0.18 |
| 4.80 | −0.95 | −0.60 |
| 4.90 | −1.12 | −0.78 |
| 5.00 | −0.92 | −0.50 |
| 5.10 | −0.81 | −0.27 |
| 5.20 | −1.02 | −0.60 |
| 5.30 | −1.07 | −1.39 |
| 5.40 | −0.63 | −1.51 |
| 5.50 | −0.65 | −1.18 |
| 5.60 | −1.03 | −0.92 |
| 5.70 | −0.67 | −0.16 |
| 5.80 | 0.02 | 1.07 |
| 5.90 | 0.49 | 1.85 |
| 6.00 | 0.31 | 1.31 |
| 6.10 | −0.60 | 0.04 |
| 6.20 | −0.90 | −0.24 |
| 6.30 | −0.47 | 0.03 |
| 6.40 | 0.25 | 0.16 |
| 6.50 | 0.58 | 0.20 |
| 6.60 | 1.46 | 1.02 |
| 6.70 | 2.13 | 1.60 |
| 6.80 | 0.64 | −0.06 |
| 6.90 | −0.78 | −1.12 |
| 7.00 | −1.40 | −0.98 |
| 7.10 | −1.58 | −0.77 |
| 7.20 | −0.93 | −0.45 |
| 7.30 | −0.15 | −0.22 |
| 7.40 | 0.07 | −0.42 |
| 7.50 | 0.36 | −0.45 |
| 7.60 | 1.67 | 0.60 |
| 7.70 | 1.91 | 0.84 |
| 7.80 | 1.45 | 1.04 |
| 7.90 | 2.12 | 2.84 |
| 8.00 | 1.50 | 2.79 |

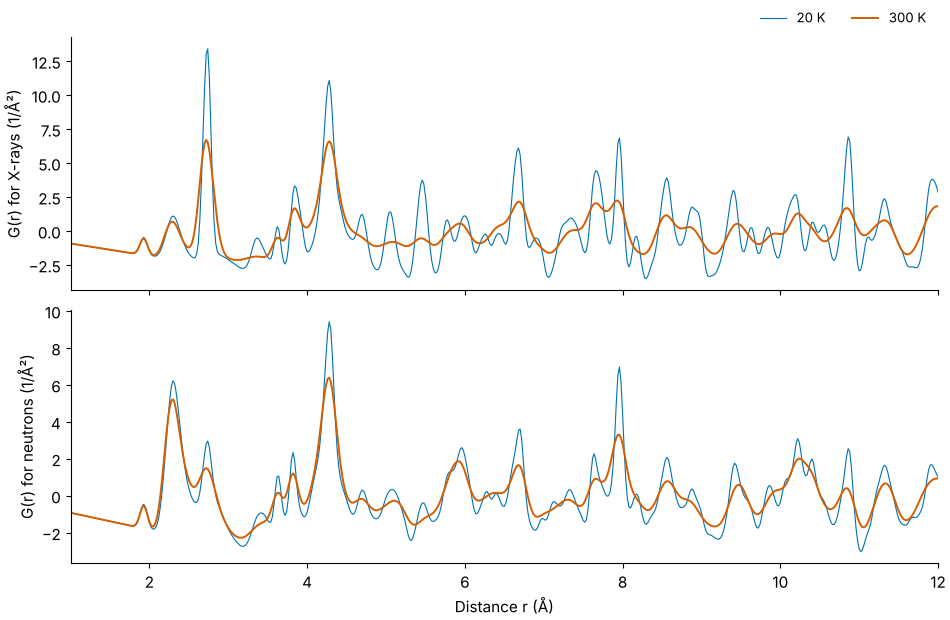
The reduced pair distribution function of S3 at 20 and 300 K, weighted for X-rays and for neutrons. The peaks' widths come from harmonic vibration alone, with no instrument's blur.

#### Kinetic energies and isotopes

An atom's kinetic energy K is half of its share of every mode's energy, and its mean force constant is its mass times its mean square angular frequency. K exceeds the classical 3kT/2 by an amount that, when hot, goes as the force constant over the mass, so among one element's sites the stiffest draws the heavy isotopes most. Modes too soft to count elsewhere are given their classical energy here. For a nominal isotope one unit heavier than the element's mean mass m, whether or not it has one, ln β = (K/kT − 3/2)/(m + 1), to first order in the mass. For the first site below at 300 K that is (47.309/25.852 − 1.5)/(19.00 + 1) = 16.50×10⁻³. Between two phases at equilibrium the difference of their 1000 ln β is the vibrational part of the fractionation, per thousand. In the heaviest elements the nucleus's size matters more.

| Element | Atoms | Nearest neighbour (Å) | K at 20 K (meV) | K at 300 K | K at 600 K | Force constant (N/m) | 1000 ln β at 300 K | At 600 K |
| --- | --- | --- | --- | --- | --- | --- | --- | --- |
| F | 2 | 2.263 | 31.040 | 47.309 | 82.002 | 136 | 16.50 | 4.30 |
| F | 2 | 2.282 | 30.431 | 47.147 | 81.922 | 133 | 16.19 | 4.22 |
| F | 2 | 2.188 | 28.784 | 46.592 | 81.643 | 125 | 15.11 | 3.95 |
| F | 2 | 2.180 | 29.939 | 46.902 | 81.788 | 129 | 15.71 | 4.09 |
| F | 2 | 2.269 | 30.209 | 47.015 | 81.850 | 131 | 15.93 | 4.15 |
| F | 2 | 2.255 | 30.410 | 47.140 | 81.920 | 133 | 16.17 | 4.22 |
| F | 1 | 2.350 | 25.268 | 44.592 | 80.554 | 91 | 11.25 | 2.90 |
| F | 1 | 2.354 | 25.255 | 44.561 | 80.536 | 91 | 11.18 | 2.88 |
| F | 1 | 1.936 | 31.447 | 48.545 | 82.759 | 160 | 18.89 | 5.03 |
| F | 1 | 1.902 | 28.449 | 47.876 | 82.465 | 152 | 17.60 | 4.75 |
| F | 2 | 1.943 | 29.863 | 47.682 | 82.279 | 145 | 17.22 | 4.57 |
| F | 1 | 2.314 | 23.459 | 43.736 | 80.098 | 77 | 9.59 | 2.46 |
| F | 2 | 1.943 | 29.723 | 47.627 | 82.248 | 144 | 17.12 | 4.54 |
| F | 1 | 1.901 | 28.533 | 47.935 | 82.499 | 153 | 17.71 | 4.78 |
| F | 1 | 2.343 | 25.723 | 44.713 | 80.614 | 93 | 11.48 | 2.96 |
| F | 1 | 2.291 | 26.237 | 45.034 | 80.790 | 99 | 12.10 | 3.13 |
| F | 1 | 1.928 | 30.139 | 48.432 | 82.752 | 161 | 18.67 | 5.03 |
| F | 1 | 2.307 | 23.790 | 43.868 | 80.166 | 79 | 9.85 | 2.52 |
| Dy | 1 | 2.188 | 13.494 | 40.666 | 78.517 | 249 | 0.45 | 0.11 |
| Dy | 1 | 2.180 | 12.886 | 40.587 | 78.478 | 239 | 0.43 | 0.11 |
| Dy | 1 | 2.255 | 14.388 | 40.912 | 78.643 | 282 | 0.50 | 0.13 |
| Dy | 1 | 2.269 | 14.187 | 40.844 | 78.607 | 273 | 0.49 | 0.12 |
| Dy | 1 | 2.234 | 13.689 | 40.810 | 78.592 | 269 | 0.48 | 0.12 |
| Dy | 1 | 2.207 | 14.056 | 40.827 | 78.600 | 271 | 0.48 | 0.12 |
| Au | 1 | 1.902 | 14.114 | 42.186 | 79.379 | 584 | 0.67 | 0.18 |
| Au | 1 | 1.901 | 14.300 | 42.195 | 79.384 | 586 | 0.67 | 0.18 |
| Au | 1 | 2.314 | 8.439 | 39.527 | 77.933 | 118 | 0.15 | 0.04 |
| Au | 1 | 2.726 | 8.145 | 39.476 | 77.907 | 110 | 0.14 | 0.03 |
| Au | 2 | 2.686 | 8.830 | 39.596 | 77.967 | 129 | 0.16 | 0.04 |
| Au | 1 | 2.307 | 8.453 | 39.531 | 77.935 | 119 | 0.15 | 0.04 |
| Au | 1 | 2.726 | 8.150 | 39.477 | 77.907 | 110 | 0.14 | 0.03 |

### Limits

The motion is harmonic, so the peaks are symmetric. These values have no error bar of their own. With the force constants interpolated between the supercell's own wave vectors, S3 has imaginary modes down to 0.59i THz, which are left out of any sum that meets them. At q = (−1/2, 0, −1/2) in the conventional cell's reciprocal axes, interpolation gives 0.59i THz, and a supercell that holds that wave vector gives 0.65i THz. So the structure may distort when cold, and values that hang on the lowest modes are unsure. No separate long-range electric term is added to the phonons, so the splitting of longitudinal from transverse optical modes is missing at Γ and rough near it. Neutrons are strongly absorbed by natural Dy, and that absorption is left out.

## Carrier masses of Dy3Au4F13 (S3)

The bands are VASP's, in r²SCAN, with a Hubbard U where the polymorph has one.

The values are those of state S3, which stands for the polymorph.

### The bands

The cell, in Å, is the one relaxed in r²SCAN+rVV10, with 40 atoms. Tensors below are in its Cartesian frame, directions in square brackets are the nearest short multiples of its vectors, within 8°, and k-points are fractions of its reciprocal vectors.

```
    4.2732     0.0004    -0.0155
   -0.0005     6.6948     0.0011
   -1.2947    -0.0010    18.7430
```

The density was found in r²SCAN without spin–orbit coupling, in VASP, with plane waves to 500 eV on a 6×4×2 mesh. rVV10, which serves the forces, is left out.

VASP printed these iterations, with the energy, its change and the residuals:

```
       N       E                     dE             d eps       ncg     rms          rms(c)
DAV:   1    -0.790714543536E+03   -0.79071E+03   -0.94253E+00 21992   0.180E+01    0.128E+01
DAV:   2    -0.790680070769E+03    0.34473E-01   -0.86292E-01 22136   0.652E+00    0.724E+00
DAV:   3    -0.790682229225E+03   -0.21585E-02   -0.23425E-01 24656   0.265E+00    0.286E+00
DAV:   4    -0.790679821127E+03    0.24081E-02   -0.20758E-02 23408   0.113E+00    0.939E-01
DAV:   5    -0.790678202826E+03    0.16183E-02   -0.10761E-02 23016   0.662E-01    0.150E-01
DAV:   6    -0.790678104070E+03    0.98756E-04   -0.10443E-03 16000   0.249E-01    0.988E-02
DAV:   7    -0.790678114563E+03   -0.10494E-04   -0.90920E-05  9128   0.809E-02    0.415E-02
DAV:   8    -0.790678119256E+03   -0.46926E-05   -0.44193E-05  8960   0.754E-02
   1 F= -.79067812E+03 E0= -.79067812E+03  d E =-.129063E-08
```

Transport needs the bands' slopes within a few kT of each edge, which a uniform mesh smooths over where a valley is narrow. So the levels were found on a 10×6×4 mesh, and its spacing was then halved, up to three times, wherever a band bends sharply near an edge. That gave 366 distinct k-points, 124 of them on the uniform mesh. 8 valence and 3 conduction bands come within 1.2 eV of the edges, and BoltzTraP2 fitted each by a Fourier series that reaches 138 Å in real space. The density, the levels and the fit took 12698 s on 16 CPUs (AMD EPYC).

These are the levels in eV that VASP returned at the 160 k-points that come nearest to either edge, with the nearest first. V1 is the highest valence level and C1 the lowest conduction level.

| k | V3 | V2 | V1 | C1 | C2 | C3 |
| --- | --- | --- | --- | --- | --- | --- |
| (0, 0, 0) | 1.2692 | 1.3753 | 1.9059 | 2.9710 | 3.2496 | 3.2618 |
| (0, 0, 0.25) | 1.2676 | 1.3753 | 1.9059 | 2.9709 | 3.2495 | 3.2618 |
| (0, 0, 0.125) | 1.2687 | 1.3753 | 1.9059 | 2.9710 | 3.2496 | 3.2618 |
| (0, 0, 0.5) | 1.2659 | 1.3752 | 1.9058 | 2.9709 | 3.2493 | 3.2616 |
| (0, 0, 0.375) | 1.2664 | 1.3752 | 1.9058 | 2.9709 | 3.2494 | 3.2617 |
| (0.45, −0.167, 0.5) | 1.3947 | 1.4997 | 1.6259 | 2.1322 | 3.2517 | 3.2956 |
| (0.45, −0.167, −0.375) | 1.3947 | 1.4997 | 1.6259 | 2.1322 | 3.2518 | 3.2955 |
| (0.45, −0.167, −0.25) | 1.3947 | 1.4997 | 1.6259 | 2.1322 | 3.2518 | 3.2953 |
| (0.45, −0.167, −0.125) | 1.3946 | 1.4997 | 1.6259 | 2.1322 | 3.2519 | 3.2953 |
| (0.45, −0.167, 0) | 1.3945 | 1.4997 | 1.6258 | 2.1323 | 3.2519 | 3.2953 |
| (0.45, −0.167, 0.375) | 1.3946 | 1.4997 | 1.6258 | 2.1323 | 3.2515 | 3.2956 |
| (0.5, 0.25, 0.5) | 1.4061 | 1.4694 | 1.6646 | 2.1323 | 3.2634 | 3.3342 |
| (0.45, −0.167, 0.125) | 1.3945 | 1.4997 | 1.6258 | 2.1324 | 3.2517 | 3.2954 |
| (0.45, −0.167, 0.25) | 1.3945 | 1.4997 | 1.6258 | 2.1324 | 3.2516 | 3.2955 |
| (0.5, 0.25, 0) | 1.4059 | 1.4694 | 1.6645 | 2.1324 | 3.2632 | 3.3346 |
| (0.5, 0.25, 0.125) | 1.4060 | 1.4694 | 1.6645 | 2.1324 | 3.2632 | 3.3345 |
| (0.5, 0.25, 0.25) | 1.4060 | 1.4694 | 1.6645 | 2.1324 | 3.2632 | 3.3344 |
| (0.5, 0.25, 0.375) | 1.4061 | 1.4695 | 1.6646 | 2.1324 | 3.2634 | 3.3343 |
| (0.5, 0.25, −0.375) | 1.4061 | 1.4695 | 1.6646 | 2.1324 | 3.2634 | 3.3343 |
| (0.5, 0.25, −0.25) | 1.4060 | 1.4694 | 1.6645 | 2.1324 | 3.2633 | 3.3344 |
| (0.5, 0.25, −0.125) | 1.4060 | 1.4694 | 1.6645 | 2.1324 | 3.2632 | 3.3345 |
| (0.45, 0.167, 0.5) | 1.3947 | 1.4998 | 1.6258 | 2.1325 | 3.2513 | 3.2956 |
| (0.45, 0.167, −0.375) | 1.3947 | 1.4998 | 1.6258 | 2.1325 | 3.2514 | 3.2955 |
| (0.45, 0.167, −0.25) | 1.3947 | 1.4998 | 1.6258 | 2.1325 | 3.2514 | 3.2954 |
| (0.45, 0.167, 0) | 1.3945 | 1.4998 | 1.6257 | 2.1326 | 3.2514 | 3.2953 |
| (0.45, 0.167, 0.375) | 1.3946 | 1.4998 | 1.6257 | 2.1326 | 3.2511 | 3.2956 |
| (0.45, 0.167, −0.125) | 1.3946 | 1.4998 | 1.6258 | 2.1326 | 3.2514 | 3.2953 |
| (0.45, 0.167, 0.125) | 1.3945 | 1.4998 | 1.6257 | 2.1327 | 3.2513 | 3.2954 |
| (0.45, 0.167, 0.25) | 1.3945 | 1.4998 | 1.6257 | 2.1327 | 3.2512 | 3.2956 |
| (0.4, 0, −0.25) | 1.3634 | 1.4939 | 1.6412 | 2.1458 | 3.1879 | 3.3006 |
| (0.45, −0.25, 0.25) | 1.3910 | 1.4776 | 1.6355 | 2.1458 | 3.3194 | 3.3476 |
| (0.45, −0.25, 0.375) | 1.3911 | 1.4777 | 1.6355 | 2.1458 | 3.3195 | 3.3476 |
| (0.45, −0.25, 0.5) | 1.3911 | 1.4777 | 1.6355 | 2.1458 | 3.3196 | 3.3475 |
| (0.45, −0.25, −0.375) | 1.3912 | 1.4777 | 1.6355 | 2.1458 | 3.3197 | 3.3475 |
| (0.45, −0.25, −0.25) | 1.3912 | 1.4777 | 1.6354 | 2.1458 | 3.3197 | 3.3474 |
| (0.4, 0, −0.375) | 1.3634 | 1.4939 | 1.6412 | 2.1459 | 3.1878 | 3.3008 |
| (0.45, 0.25, 0.375) | 1.3911 | 1.4777 | 1.6356 | 2.1459 | 3.3182 | 3.3483 |
| (0.45, 0.25, 0.5) | 1.3912 | 1.4777 | 1.6356 | 2.1459 | 3.3183 | 3.3482 |
| (0.45, 0.25, −0.375) | 1.3912 | 1.4778 | 1.6356 | 2.1459 | 3.3185 | 3.3482 |
| (0.45, 0.25, −0.25) | 1.3912 | 1.4777 | 1.6356 | 2.1459 | 3.3185 | 3.3481 |
| (0.45, −0.25, 0) | 1.3911 | 1.4776 | 1.6354 | 2.1459 | 3.3196 | 3.3475 |
| (0.45, −0.25, 0.125) | 1.3910 | 1.4777 | 1.6354 | 2.1459 | 3.3195 | 3.3476 |
| (0.45, −0.25, −0.125) | 1.3911 | 1.4777 | 1.6354 | 2.1459 | 3.3197 | 3.3474 |
| (0.4, 0, 0.5) | 1.3632 | 1.4938 | 1.6411 | 2.1460 | 3.1877 | 3.3008 |
| (0.4, 0, −0.125) | 1.3634 | 1.4939 | 1.6411 | 2.1460 | 3.1880 | 3.3006 |
| (0.45, 0.25, 0) | 1.3911 | 1.4777 | 1.6355 | 2.1460 | 3.3183 | 3.3482 |
| (0.45, 0.25, 0.125) | 1.3910 | 1.4777 | 1.6355 | 2.1460 | 3.3182 | 3.3483 |
| (0.45, 0.25, 0.25) | 1.3910 | 1.4777 | 1.6356 | 2.1460 | 3.3181 | 3.3483 |
| (0.45, 0.25, −0.125) | 1.3911 | 1.4777 | 1.6355 | 2.1460 | 3.3184 | 3.3481 |
| (0.4, 0, 0) | 1.3632 | 1.4939 | 1.6410 | 2.1461 | 3.1880 | 3.3007 |
| (0.4, 0, 0.375) | 1.3630 | 1.4938 | 1.6410 | 2.1461 | 3.1877 | 3.3009 |
| (0.4, 0, 0.25) | 1.3630 | 1.4938 | 1.6409 | 2.1462 | 3.1878 | 3.3009 |
| (0.4, 0, 0.125) | 1.3631 | 1.4939 | 1.6409 | 2.1462 | 3.1879 | 3.3008 |
| (0.4, −0.083, −0.375) | 1.3622 | 1.4894 | 1.6358 | 2.1512 | 3.2064 | 3.3132 |
| (0.4, −0.083, −0.25) | 1.3622 | 1.4894 | 1.6358 | 2.1512 | 3.2065 | 3.3130 |
| (0.4, −0.083, 0.5) | 1.3620 | 1.4894 | 1.6357 | 2.1513 | 3.2063 | 3.3132 |
| (0.4, −0.083, −0.125) | 1.3622 | 1.4894 | 1.6357 | 2.1513 | 3.2066 | 3.3129 |
| (0.4, 0.083, −0.375) | 1.3623 | 1.4892 | 1.6359 | 2.1514 | 3.2064 | 3.3128 |
| (0.4, 0.083, −0.25) | 1.3623 | 1.4892 | 1.6359 | 2.1514 | 3.2065 | 3.3126 |
| (0.4, −0.083, 0) | 1.3620 | 1.4894 | 1.6356 | 2.1514 | 3.2065 | 3.3130 |
| (0.4, −0.083, 0.375) | 1.3619 | 1.4894 | 1.6356 | 2.1514 | 3.2063 | 3.3133 |
| (0.4, 0.083, 0.5) | 1.3622 | 1.4892 | 1.6358 | 2.1515 | 3.2062 | 3.3129 |
| (0.4, 0.083, −0.125) | 1.3623 | 1.4892 | 1.6358 | 2.1515 | 3.2065 | 3.3126 |
| (0.4, −0.083, 0.125) | 1.3619 | 1.4894 | 1.6355 | 2.1515 | 3.2064 | 3.3131 |
| (0.4, −0.083, 0.25) | 1.3619 | 1.4894 | 1.6356 | 2.1515 | 3.2063 | 3.3132 |
| (0.4, 0.083, 0) | 1.3622 | 1.4892 | 1.6357 | 2.1516 | 3.2065 | 3.3126 |
| (0.4, 0.083, 0.125) | 1.3621 | 1.4892 | 1.6356 | 2.1516 | 3.2064 | 3.3127 |
| (0.4, 0.083, 0.25) | 1.3620 | 1.4892 | 1.6357 | 2.1516 | 3.2063 | 3.3128 |
| (0.4, 0.083, 0.375) | 1.3620 | 1.4892 | 1.6357 | 2.1516 | 3.2063 | 3.3129 |
| (0, 0.083, 0) | 1.2508 | 1.3760 | 1.8694 | 2.9859 | 3.2687 | 3.2801 |
| (0, 0.083, 0.125) | 1.2504 | 1.3759 | 1.8694 | 2.9858 | 3.2687 | 3.2800 |
| (0, 0.083, 0.25) | 1.2494 | 1.3759 | 1.8694 | 2.9858 | 3.2686 | 3.2800 |
| (0, 0.083, 0.375) | 1.2484 | 1.3759 | 1.8694 | 2.9857 | 3.2686 | 3.2800 |
| (0, 0.083, 0.5) | 1.2480 | 1.3758 | 1.8694 | 2.9857 | 3.2685 | 3.2799 |
| (0, 0.083, −0.375) | 1.2484 | 1.3759 | 1.8694 | 2.9857 | 3.2686 | 3.2800 |
| (0, 0.083, −0.25) | 1.2494 | 1.3759 | 1.8694 | 2.9858 | 3.2686 | 3.2800 |
| (0, 0.083, −0.125) | 1.2504 | 1.3759 | 1.8694 | 2.9858 | 3.2687 | 3.2800 |
| (0.05, 0, 0) | 1.2483 | 1.3737 | 1.8597 | 2.9860 | 3.2477 | 3.2592 |
| (0.05, 0, 0.125) | 1.2478 | 1.3735 | 1.8597 | 2.9860 | 3.2477 | 3.2592 |
| (0.05, 0, 0.25) | 1.2469 | 1.3733 | 1.8597 | 2.9860 | 3.2477 | 3.2593 |
| (0.05, 0, 0.375) | 1.2461 | 1.3731 | 1.8597 | 2.9860 | 3.2476 | 3.2592 |
| (0.05, 0, 0.5) | 1.2458 | 1.3731 | 1.8597 | 2.9860 | 3.2476 | 3.2593 |
| (0.05, 0, −0.375) | 1.2463 | 1.3734 | 1.8597 | 2.9860 | 3.2475 | 3.2594 |
| (0.05, 0, −0.25) | 1.2472 | 1.3736 | 1.8597 | 2.9860 | 3.2476 | 3.2593 |
| (0.05, 0, −0.125) | 1.2480 | 1.3738 | 1.8597 | 2.9860 | 3.2477 | 3.2592 |
| (0.45, −0.083, −0.375) | 1.3957 | 1.5169 | 1.5733 | 2.1728 | 3.1999 | 3.2522 |
| (0.45, −0.083, 0.5) | 1.3956 | 1.5169 | 1.5733 | 2.1729 | 3.1998 | 3.2523 |
| (0.45, −0.083, −0.25) | 1.3956 | 1.5170 | 1.5734 | 2.1729 | 3.2000 | 3.2521 |
| (0.45, −0.083, −0.125) | 1.3954 | 1.5170 | 1.5733 | 2.1729 | 3.2000 | 3.2520 |
| (0.45, −0.083, 0) | 1.3953 | 1.5170 | 1.5733 | 2.1730 | 3.2000 | 3.2521 |
| (0.45, −0.083, 0.375) | 1.3955 | 1.5169 | 1.5732 | 2.1730 | 3.1997 | 3.2524 |
| (0.45, 0.083, −0.375) | 1.3956 | 1.5171 | 1.5731 | 2.1731 | 3.1998 | 3.2522 |
| (0.45, 0.083, −0.25) | 1.3955 | 1.5172 | 1.5731 | 2.1731 | 3.1998 | 3.2520 |
| (0.45, −0.083, 0.125) | 1.3953 | 1.5169 | 1.5733 | 2.1731 | 3.1998 | 3.2521 |
| (0.45, −0.083, 0.25) | 1.3953 | 1.5169 | 1.5732 | 2.1731 | 3.1997 | 3.2523 |
| (0.45, 0.083, 0.5) | 1.3955 | 1.5171 | 1.5730 | 2.1732 | 3.1996 | 3.2522 |
| (0.45, 0.083, −0.125) | 1.3954 | 1.5172 | 1.5731 | 2.1732 | 3.1999 | 3.2519 |
| (0.45, 0.083, 0) | 1.3953 | 1.5172 | 1.5731 | 2.1733 | 3.1998 | 3.2520 |
| (0.45, 0.083, 0.375) | 1.3954 | 1.5171 | 1.5730 | 2.1733 | 3.1995 | 3.2524 |
| (0.45, 0.083, 0.125) | 1.3952 | 1.5171 | 1.5731 | 2.1734 | 3.1996 | 3.2521 |
| (0.45, 0.083, 0.25) | 1.3953 | 1.5171 | 1.5730 | 2.1734 | 3.1995 | 3.2523 |
| (0.5, 0.167, 0.5) | 1.4083 | 1.4841 | 1.6116 | 2.1764 | 3.2480 | 3.2602 |
| (0.5, 0.167, 0.25) | 1.4081 | 1.4841 | 1.6116 | 2.1765 | 3.2479 | 3.2602 |
| (0.5, 0.167, −0.25) | 1.4081 | 1.4841 | 1.6116 | 2.1765 | 3.2479 | 3.2602 |
| (0.5, 0.167, 0) | 1.4080 | 1.4841 | 1.6116 | 2.1766 | 3.2477 | 3.2604 |
| (0.5, 0.333, 0) | 1.4044 | 1.4464 | 1.6316 | 2.1794 | 3.1119 | 3.4157 |
| (0.5, 0.333, 0.25) | 1.4045 | 1.4464 | 1.6315 | 2.1794 | 3.1119 | 3.4155 |
| (0.5, 0.333, 0.5) | 1.4045 | 1.4465 | 1.6315 | 2.1794 | 3.1119 | 3.4154 |
| (0.5, 0.333, −0.25) | 1.4045 | 1.4464 | 1.6315 | 2.1794 | 3.1119 | 3.4155 |
| (0.5, 0.333, 0.125) | 1.4044 | 1.4464 | 1.6315 | 2.1794 | 3.1119 | 3.4156 |
| (0.5, 0.333, 0.375) | 1.4045 | 1.4465 | 1.6315 | 2.1794 | 3.1119 | 3.4155 |
| (0.5, 0.333, −0.375) | 1.4045 | 1.4465 | 1.6315 | 2.1794 | 3.1119 | 3.4155 |
| (0.5, 0.333, −0.125) | 1.4044 | 1.4464 | 1.6315 | 2.1794 | 3.1119 | 3.4156 |
| (0.45, 0, −0.375) | 1.3955 | 1.5276 | 1.5442 | 2.1940 | 3.1814 | 3.2362 |
| (0.45, 0, −0.25) | 1.3955 | 1.5276 | 1.5442 | 2.1940 | 3.1814 | 3.2360 |
| (0.45, 0, 0.5) | 1.3955 | 1.5274 | 1.5442 | 2.1941 | 3.1812 | 3.2363 |
| (0.45, 0, −0.125) | 1.3953 | 1.5276 | 1.5442 | 2.1941 | 3.1814 | 3.2360 |
| (0.45, 0, 0) | 1.3952 | 1.5277 | 1.5442 | 2.1942 | 3.1814 | 3.2361 |
| (0.45, 0, 0.375) | 1.3954 | 1.5274 | 1.5442 | 2.1942 | 3.1812 | 3.2363 |
| (0.45, 0, 0.125) | 1.3952 | 1.5275 | 1.5442 | 2.1943 | 3.1813 | 3.2362 |
| (0.45, 0, 0.25) | 1.3952 | 1.5275 | 1.5442 | 2.1943 | 3.1812 | 3.2363 |
| (0.05, 0.083, 0.25) | 1.2321 | 1.3705 | 1.8248 | 3.0014 | 3.2661 | 3.2809 |
| (0.05, −0.083, 0.125) | 1.2329 | 1.3708 | 1.8248 | 3.0019 | 3.2659 | 3.2804 |
| (0.05, −0.083, 0.25) | 1.2321 | 1.3706 | 1.8248 | 3.0018 | 3.2660 | 3.2804 |
| (0.05, −0.083, 0.375) | 1.2314 | 1.3705 | 1.8248 | 3.0018 | 3.2659 | 3.2804 |
| (0.05, −0.083, 0.5) | 1.2311 | 1.3705 | 1.8248 | 3.0018 | 3.2659 | 3.2804 |
| (0.05, −0.083, −0.375) | 1.2315 | 1.3707 | 1.8248 | 3.0018 | 3.2658 | 3.2804 |
| (0.05, −0.083, −0.25) | 1.2323 | 1.3708 | 1.8248 | 3.0019 | 3.2658 | 3.2804 |
| (0.05, 0.083, 0) | 1.2333 | 1.3709 | 1.8247 | 3.0015 | 3.2660 | 3.2808 |
| (0.05, 0.083, 0.125) | 1.2329 | 1.3707 | 1.8247 | 3.0015 | 3.2661 | 3.2809 |
| (0.05, 0.083, 0.375) | 1.2314 | 1.3704 | 1.8247 | 3.0014 | 3.2661 | 3.2809 |
| (0.05, 0.083, 0.5) | 1.2311 | 1.3704 | 1.8247 | 3.0014 | 3.2660 | 3.2808 |
| (0.05, 0.083, −0.375) | 1.2315 | 1.3706 | 1.8247 | 3.0014 | 3.2660 | 3.2808 |
| (0.05, 0.083, −0.25) | 1.2324 | 1.3708 | 1.8247 | 3.0015 | 3.2659 | 3.2809 |
| (0.05, 0.083, −0.125) | 1.2331 | 1.3709 | 1.8247 | 3.0015 | 3.2659 | 3.2809 |
| (0.05, −0.083, 0) | 1.2333 | 1.3709 | 1.8247 | 3.0019 | 3.2658 | 3.2804 |
| (0.05, −0.083, −0.125) | 1.2331 | 1.3710 | 1.8247 | 3.0019 | 3.2657 | 3.2804 |
| (0.4, 0.167, 0.5) | 1.3557 | 1.4776 | 1.5954 | 2.2088 | 3.2583 | 3.3518 |
| (0.4, 0.167, −0.25) | 1.3558 | 1.4776 | 1.5953 | 2.2088 | 3.2585 | 3.3516 |
| (0.4, −0.167, 0.5) | 1.3554 | 1.4781 | 1.5949 | 2.2088 | 3.2583 | 3.3523 |
| (0.4, −0.167, −0.25) | 1.3556 | 1.4781 | 1.5948 | 2.2088 | 3.2585 | 3.3521 |
| (0.4, 0.167, −0.375) | 1.3558 | 1.4776 | 1.5954 | 2.2088 | 3.2585 | 3.3517 |
| (0.4, 0.167, −0.125) | 1.3559 | 1.4776 | 1.5952 | 2.2088 | 3.2586 | 3.3514 |
| (0.4, −0.167, −0.375) | 1.3555 | 1.4781 | 1.5949 | 2.2088 | 3.2584 | 3.3523 |
| (0.4, −0.167, −0.125) | 1.3556 | 1.4781 | 1.5947 | 2.2088 | 3.2586 | 3.3520 |
| (0.4, 0.167, 0) | 1.3558 | 1.4776 | 1.5951 | 2.2089 | 3.2585 | 3.3514 |
| (0.4, 0.167, 0.25) | 1.3556 | 1.4776 | 1.5952 | 2.2089 | 3.2583 | 3.3516 |
| (0.4, −0.167, 0) | 1.3555 | 1.4781 | 1.5947 | 2.2089 | 3.2585 | 3.3520 |
| (0.4, −0.167, 0.25) | 1.3553 | 1.4781 | 1.5948 | 2.2089 | 3.2583 | 3.3521 |
| (0.4, 0.167, 0.125) | 1.3557 | 1.4776 | 1.5952 | 2.2089 | 3.2585 | 3.3515 |
| (0.4, 0.167, 0.375) | 1.3556 | 1.4776 | 1.5953 | 2.2089 | 3.2583 | 3.3518 |
| (0.4, −0.167, 0.125) | 1.3554 | 1.4781 | 1.5947 | 2.2089 | 3.2585 | 3.3520 |
| (0.4, −0.167, 0.375) | 1.3553 | 1.4781 | 1.5949 | 2.2089 | 3.2582 | 3.3523 |
| (0.5, 0, 0.5) | 1.4103 | 1.4600 | 1.5614 | 2.2467 | 3.1884 | 3.1958 |
| (0.5, 0, 0.25) | 1.4101 | 1.4602 | 1.5614 | 2.2469 | 3.1884 | 3.1958 |
| (0.5, 0, 0) | 1.4099 | 1.4603 | 1.5615 | 2.2470 | 3.1885 | 3.1957 |
| (0, 0.167, 0.25) | 1.1958 | 1.3777 | 1.7739 | 3.0607 | 3.3185 | 3.3289 |
| (0, 0.167, 0.5) | 1.1949 | 1.3777 | 1.7739 | 3.0605 | 3.3184 | 3.3291 |
| (0, 0.167, −0.25) | 1.1958 | 1.3777 | 1.7739 | 3.0607 | 3.3185 | 3.3289 |
| (0, 0.167, 0) | 1.1967 | 1.3778 | 1.7738 | 3.0609 | 3.3185 | 3.3289 |

BoltzTraP2 returned 1.9059 eV for the valence band's top and 2.1241 eV for the conduction band's bottom. Their difference is a gap of 0.218 eV, against 0.211 eV in the run that relaxed the cell, which had rVV10 and other settings. The gap is left as it is, with no hybrid's correction.

A series can swing between its points, so 40 further k-points beside the edges were calculated and kept out of the fit:

| k | V1 calculated | V1 fitted | C1 calculated | C1 fitted |
| --- | --- | --- | --- | --- |
| (0.007, −0.005, 0.011) | 1.9048 | 1.9048 | 2.9713 | 2.9714 |
| (0.005, 0.026, −0.028) | 1.9016 | 1.9017 | 2.9722 | 2.9727 |
| (−0.019, 0.016, 0.071) | 1.8977 | 1.8974 | 2.9736 | 2.9740 |
| (−0.035, 0.068, −0.057) | 1.8585 | 1.8584 | 2.9880 | 2.9882 |
| (0.007, −0.005, 0.261) | 1.9048 | 1.9048 | 2.9713 | 2.9713 |
| (0.005, 0.026, 0.222) | 1.9017 | 1.9017 | 2.9722 | 2.9726 |
| (−0.019, 0.016, 0.321) | 1.8976 | 1.8974 | 2.9735 | 2.9739 |
| (−0.035, 0.068, 0.193) | 1.8585 | 1.8584 | 2.9880 | 2.9882 |
| (0.007, −0.005, −0.489) | 1.9048 | 1.9047 | 2.9712 | 2.9713 |
| (0.005, 0.026, 0.472) | 1.9016 | 1.9016 | 2.9722 | 2.9725 |
| (−0.019, 0.016, −0.429) | 1.8976 | 1.8973 | 2.9735 | 2.9739 |
| (−0.035, 0.068, 0.443) | 1.8585 | 1.8584 | 2.9879 | 2.9881 |
| (0.007, 0.162, 0.011) | 1.7796 | 1.7795 | 3.0544 | 3.0537 |
| (0.005, 0.193, −0.028) | 1.7365 | 1.7376 | 3.1034 | 3.1114 |
| (−0.019, 0.183, 0.071) | 1.7455 | 1.7466 | 3.0885 | 3.0942 |
| (−0.035, 0.235, −0.057) | 1.6587 | 1.6627 | 3.2000 | 3.2204 |
| (0.007, 0.162, 0.261) | 1.7796 | 1.7796 | 3.0542 | 3.0535 |
| (0.005, 0.193, 0.222) | 1.7365 | 1.7376 | 3.1032 | 3.1112 |
| (−0.019, 0.183, 0.321) | 1.7455 | 1.7466 | 3.0883 | 3.0940 |
| (−0.035, 0.235, 0.193) | 1.6587 | 1.6627 | 3.1999 | 3.2204 |
| (0.407, −0.005, 0.011) | 1.6308 | 1.6305 | 2.1419 | 2.1409 |
| (0.405, 0.026, −0.028) | 1.6343 | 1.6339 | 2.1421 | 2.1414 |
| (0.381, 0.016, 0.071) | 1.6449 | 1.6447 | 2.1912 | 2.1921 |
| (0.365, 0.068, −0.057) | 1.6045 | 1.6051 | 2.2905 | 2.2890 |
| (0.407, −0.005, 0.261) | 1.6307 | 1.6304 | 2.1420 | 2.1410 |
| (0.405, 0.026, 0.222) | 1.6341 | 1.6337 | 2.1422 | 2.1415 |
| (0.381, 0.016, 0.321) | 1.6449 | 1.6447 | 2.1912 | 2.1920 |
| (0.365, 0.068, 0.193) | 1.6045 | 1.6050 | 2.2906 | 2.2890 |
| (0.407, −0.005, −0.489) | 1.6309 | 1.6306 | 2.1418 | 2.1408 |
| (0.405, 0.026, 0.472) | 1.6343 | 1.6339 | 2.1420 | 2.1414 |
| (0.381, 0.016, −0.429) | 1.6452 | 1.6450 | 2.1910 | 2.1919 |
| (0.365, 0.068, 0.443) | 1.6048 | 1.6052 | 2.2904 | 2.2889 |
| (0.407, −0.005, −0.239) | 1.6310 | 1.6307 | 2.1416 | 2.1406 |
| (0.405, 0.026, −0.278) | 1.6344 | 1.6340 | 2.1418 | 2.1412 |
| (0.381, 0.016, −0.179) | 1.6451 | 1.6449 | 2.1910 | 2.1918 |
| (0.365, 0.068, −0.307) | 1.6048 | 1.6054 | 2.2903 | 2.2888 |
| (−0.493, 0.162, 0.011) | 1.6084 | 1.6078 | 2.1786 | 2.1790 |
| (−0.495, 0.193, −0.028) | 1.6315 | 1.6348 | 2.1580 | 2.1538 |
| (0.481, 0.183, 0.071) | 1.6259 | 1.6291 | 2.1568 | 2.1531 |
| (0.465, 0.235, −0.057) | 1.6529 | 1.6545 | 2.1280 | 2.1259 |

Over all the bands, weighted by how near each level is to its edge, the root mean square miss is 1.3 meV. The series overshoots the calculated edges by 8 meV at most.

### Valleys and band edges

A valley is a minimum of a band's distance from the gap. Minima with a barrier of under 15 meV between them count as one valley, which is placed at a point of symmetry if it holds one, and its depth is that of its lowest point. These lie within 0.3 eV of their edge. Copies are those that symmetry makes, less any that are joined in that way, and more copies or bands hold more carriers at the same energy.

| Carriers | k | Depth (eV) | Copies | Bands |
| --- | --- | --- | --- | --- |
| holes | (0, 0, 0) | 0.000 | 1 | 1 |
| holes | (0.5, 0.267, 0.417) | 0.239 | 2 | 1 |
| holes | (−0.393, 0, 0.333) | 0.259 | 2 | 1 |
| electrons | (−0.464, 0.217, 0.375) | 0.000 | 2 | 1 |

The highest valence band is 0.58 eV wide among the calculated points, and the lowest conduction band 1.38 eV.

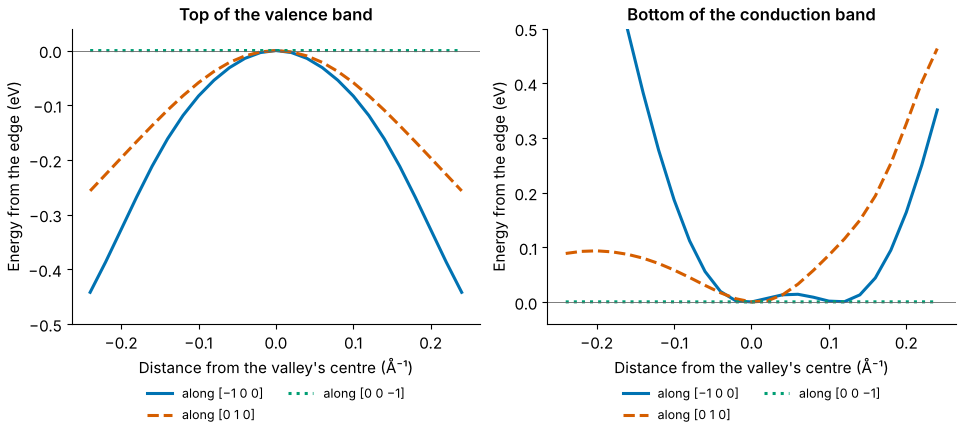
The interpolated bands of Dy3Au4F13 (S3) near each edge, in r²SCAN, along the three principal axes of that side's conductivity. Thick lines are the band at the edge, and thin ones any of the next three that come into view. The two panels have their own scales.

The band at the holes' edge, in eV from that edge, through k = (0, 0, 0):

| Distance (Å⁻¹) | Along [−1 0 0] | Along [0 1 0] | Along [0 0 −1] |
| --- | --- | --- | --- |
| −0.24 | −0.4419 | −0.2565 | 0.0000 |
| −0.22 | −0.3865 | −0.2265 | −0.0001 |
| −0.20 | −0.3273 | −0.1964 | −0.0001 |
| −0.18 | −0.2679 | −0.1665 | −0.0001 |
| −0.16 | −0.2116 | −0.1373 | −0.0001 |
| −0.14 | −0.1614 | −0.1090 | −0.0001 |
| −0.12 | −0.1186 | −0.0826 | −0.0001 |
| −0.10 | −0.0831 | −0.0587 | 0.0000 |
| −0.08 | −0.0543 | −0.0382 | 0.0000 |
| −0.06 | −0.0313 | −0.0217 | 0.0000 |
| −0.04 | −0.0143 | −0.0098 | 0.0000 |
| −0.02 | −0.0037 | −0.0025 | 0.0000 |
| 0.00 | 0.0000 | 0.0000 | 0.0000 |
| 0.02 | −0.0037 | −0.0025 | 0.0000 |
| 0.04 | −0.0143 | −0.0098 | 0.0000 |
| 0.06 | −0.0313 | −0.0217 | 0.0000 |
| 0.08 | −0.0543 | −0.0382 | 0.0000 |
| 0.10 | −0.0831 | −0.0587 | 0.0000 |
| 0.12 | −0.1186 | −0.0826 | −0.0001 |
| 0.14 | −0.1614 | −0.1090 | −0.0001 |
| 0.16 | −0.2116 | −0.1373 | −0.0001 |
| 0.18 | −0.2679 | −0.1665 | −0.0001 |
| 0.20 | −0.3273 | −0.1964 | −0.0001 |
| 0.22 | −0.3865 | −0.2265 | −0.0001 |
| 0.24 | −0.4419 | −0.2565 | 0.0000 |

Its rise is its mean move away from the gap at ±0.04 Å⁻¹, and a parabola has m/mₑ = 3.81 eV Å² × k² over that rise. These masses are the fitted series' at this one point, and the next section's average over all the warm carriers.

| Along | Rise (meV) | Mass (mₑ) |
| --- | --- | --- |
| [−1 0 0] | 14.30 | 0.43 |
| [0 1 0] | 9.80 | 0.62 |
| [0 0 −1] | 0.00 | flat |

The band at the electrons' edge, in eV from that edge, through k = (−0.464, 0.217, 0.375):

| Distance (Å⁻¹) | Along [−1 0 0] | Along [0 1 0] | Along [0 0 −1] |
| --- | --- | --- | --- |
| −0.24 | 0.9442 | 0.0891 | 0.0006 |
| −0.22 | 0.8471 | 0.0929 | 0.0007 |
| −0.20 | 0.7361 | 0.0939 | 0.0007 |
| −0.18 | 0.6173 | 0.0920 | 0.0007 |
| −0.16 | 0.4975 | 0.0875 | 0.0007 |
| −0.14 | 0.3828 | 0.0805 | 0.0007 |
| −0.12 | 0.2781 | 0.0708 | 0.0007 |
| −0.10 | 0.1871 | 0.0588 | 0.0006 |
| −0.08 | 0.1123 | 0.0452 | 0.0006 |
| −0.06 | 0.0561 | 0.0308 | 0.0006 |
| −0.04 | 0.0196 | 0.0172 | 0.0006 |
| −0.02 | 0.0024 | 0.0063 | 0.0006 |
| 0.00 | 0.0005 | 0.0005 | 0.0005 |
| 0.02 | 0.0070 | 0.0023 | 0.0006 |
| 0.04 | 0.0135 | 0.0134 | 0.0006 |
| 0.06 | 0.0145 | 0.0330 | 0.0006 |
| 0.08 | 0.0091 | 0.0582 | 0.0006 |
| 0.10 | 0.0020 | 0.0860 | 0.0006 |
| 0.12 | 0.0009 | 0.1156 | 0.0007 |
| 0.14 | 0.0134 | 0.1498 | 0.0007 |
| 0.16 | 0.0444 | 0.1943 | 0.0007 |
| 0.18 | 0.0950 | 0.2535 | 0.0007 |
| 0.20 | 0.1644 | 0.3262 | 0.0007 |
| 0.22 | 0.2507 | 0.4020 | 0.0007 |
| 0.24 | 0.3514 | 0.4636 | 0.0006 |

Its rises and masses are found in the same way.

| Along | Rise (meV) | Mass (mₑ) |
| --- | --- | --- |
| [−1 0 0] | 16.05 | 0.38 |
| [0 1 0] | 14.80 | 0.41 |
| [0 0 −1] | 0.10 | flat |

### Effective masses

The mass that counts for conduction averages over every valley and band that the carriers occupy. With one time τ between collisions, σ = ne²τ/m, so the calculated σ/τ and n give the tensor 1/m without any knowledge of τ.

For holes at 300 K, BoltzTraP2 returned these densities and conductivities, with σ/τ in 10¹⁶ S/(m s):

| Fermi level into the band (eV) | Holes per cm³ | xx | xy | xz | yy | yz | zz |
| --- | --- | --- | --- | --- | --- | --- | --- |
| −0.200 | 1.34×10¹⁶ | 0.0827 | 0.0000 | −0.0003 | 0.0561 | 0.0000 | 0.0000 |
| −0.180 | 2.91×10¹⁶ | 0.1793 | 0.0000 | −0.0007 | 0.1216 | 0.0000 | 0.0000 |
| −0.160 | 6.30×10¹⁶ | 0.3883 | 0.0001 | −0.0014 | 0.2633 | 0.0000 | 0.0000 |
| −0.140 | 1.36×10¹⁷ | 0.8408 | 0.0001 | −0.0030 | 0.5701 | 0.0001 | 0.0000 |
| −0.120 | 2.95×10¹⁷ | 1.8178 | 0.0003 | −0.0066 | 1.2326 | 0.0002 | 0.0000 |
| −0.100 | 6.36×10¹⁷ | 3.9184 | 0.0007 | −0.0142 | 2.6567 | 0.0004 | 0.0001 |
| −0.080 | 1.36×10¹⁸ | 8.3934 | 0.0015 | −0.0304 | 5.6894 | 0.0009 | 0.0001 |
| −0.060 | 2.88×10¹⁸ | 17.7447 | 0.0032 | −0.0644 | 12.0223 | 0.0020 | 0.0003 |
| −0.040 | 5.95×10¹⁸ | 36.5556 | 0.0067 | −0.1326 | 24.7417 | 0.0040 | 0.0005 |
| −0.020 | 1.17×10¹⁹ | 71.8612 | 0.0135 | −0.2607 | 48.5368 | 0.0079 | 0.0010 |
| 0.000 | 2.15×10¹⁹ | 131.2930 | 0.0245 | −0.4762 | 88.3220 | 0.0144 | 0.0019 |
| +0.020 | 3.60×10¹⁹ | 218.4510 | 0.0376 | −0.7924 | 145.8600 | 0.0238 | 0.0031 |
| +0.040 | 5.48×10¹⁹ | 330.1850 | 0.0455 | −1.1976 | 217.6490 | 0.0355 | 0.0047 |
| +0.060 | 7.68×10¹⁹ | 459.7100 | 0.0438 | −1.6675 | 297.1470 | 0.0485 | 0.0066 |

Between those rows, the 1.1×10¹⁸ holes per cm³ of a net doping of 10¹⁷ have this σ/τ, in the same unit:

```
    6.4793     0.0012    -0.0235
    0.0012     4.3924     0.0007
   -0.0235     0.0007     0.0001
```

Dividing by ne²/mₑ = 2.964, also in that unit, gives 1/m in 1/mₑ:

```
    2.186     0.000    -0.008
    0.000     1.482     0.000
   -0.008     0.000     0.000
```

Its principal masses are 0.46 along [1 0 0], 0.67 along [0 1 0] and over 30 along [0 0 1]. The conductivity mass of grains side by side is their harmonic mean, 0.818 mₑ. The Fermi level lies 0.087 eV from the edge, inside the gap, where one parabolic band of free electrons would hold 8.63×10¹⁷ per cm³. The density-of-states mass is therefore (1.05×10¹⁸/8.63×10¹⁷)^(2/3) = 1.14 mₑ.

With four different tenths of the k-points left out of the fit, though never the two at the edges, the conductivity mass is 0.8174, 0.8184, 0.8182 and 0.8187. Its largest change, 7.5×10⁻⁴ mₑ, is taken as the error from the sampling.

For electrons at 300 K, BoltzTraP2 returned these densities and conductivities, with σ/τ in 10¹⁶ S/(m s):

| Fermi level into the band (eV) | Electrons per cm³ | xx | xy | xz | yy | yz | zz |
| --- | --- | --- | --- | --- | --- | --- | --- |
| −0.248 | 1.04×10¹⁶ | 0.1056 | 0.0003 | −0.0004 | 0.0394 | 0.0000 | 0.0000 |
| −0.228 | 2.26×10¹⁶ | 0.2290 | 0.0006 | −0.0008 | 0.0853 | 0.0000 | 0.0000 |
| −0.208 | 4.89×10¹⁶ | 0.4963 | 0.0012 | −0.0018 | 0.1849 | 0.0000 | 0.0000 |
| −0.188 | 1.06×10¹⁷ | 1.0755 | 0.0026 | −0.0039 | 0.4006 | 0.0001 | 0.0000 |
| −0.168 | 2.30×10¹⁷ | 2.3303 | 0.0057 | −0.0085 | 0.8680 | 0.0001 | 0.0001 |
| −0.148 | 4.98×10¹⁷ | 5.0464 | 0.0124 | −0.0183 | 1.8793 | 0.0003 | 0.0001 |
| −0.128 | 1.08×10¹⁸ | 10.9161 | 0.0267 | −0.0396 | 4.0636 | 0.0006 | 0.0003 |
| −0.108 | 2.32×10¹⁸ | 23.5569 | 0.0573 | −0.0854 | 8.7619 | 0.0012 | 0.0006 |
| −0.088 | 4.99×10¹⁸ | 50.5763 | 0.1220 | −0.1834 | 18.7777 | 0.0026 | 0.0013 |
| −0.068 | 1.06×10¹⁹ | 107.4250 | 0.2542 | −0.3896 | 39.7333 | 0.0056 | 0.0028 |
| −0.048 | 2.20×10¹⁹ | 223.2280 | 0.5082 | −0.8095 | 81.9333 | 0.0116 | 0.0059 |
| −0.028 | 4.39×10¹⁹ | 444.8380 | 0.9392 | −1.6132 | 160.9120 | 0.0230 | 0.0116 |
| −0.008 | 8.15×10¹⁹ | 825.2220 | 1.5250 | −2.9927 | 291.2770 | 0.0423 | 0.0211 |

Between those rows, the 1.1×10¹⁸ electrons per cm³ of a net doping of 10¹⁷ have this σ/τ, in the same unit:

```
   10.6764     0.0261    -0.0387
    0.0261     3.9745     0.0006
   -0.0387     0.0006     0.0003
```

Dividing by ne²/mₑ = 2.966, also in that unit, gives 1/m in 1/mₑ:

```
    3.599     0.009    -0.013
    0.009     1.340     0.000
   -0.013     0.000     0.000
```

Its principal masses are 0.28 along [1 0 0], 0.75 along [0 1 0] and over 30 along [0 0 1]. The conductivity mass of grains side by side is their harmonic mean, 0.607 mₑ. The Fermi level lies 0.129 eV from the edge, inside the gap, where one parabolic band of free electrons would hold 1.72×10¹⁷ per cm³. The density-of-states mass is therefore (1.05×10¹⁸/1.72×10¹⁷)^(2/3) = 3.35 mₑ.

With four different tenths of the k-points left out of the fit, though never the two at the edges, the conductivity mass is 0.6171, 0.6088, 0.6068 and 0.6083. Its largest change, 0.0097 mₑ, is taken as the error from the sampling. BoltzTraP2's four fits and sums, for both carriers, took 18 s on 4 CPUs (AMD EPYC).

Hotter carriers reach further from the edge, where a band is no longer a parabola and other valleys begin:

| Carriers | T (K) | Lightest | Middle | Heaviest | Conductivity mass | Density-of-states mass |
| --- | --- | --- | --- | --- | --- | --- |
| holes | 300 | 0.457 | 0.675 | over 30 | 0.818 | 1.14 |
| holes | 600 | 0.480 | 0.779 | over 30 | 0.891 | 0.947 |
| holes | 900 | 0.561 | 1.03 | over 30 | 1.09 | 0.974 |
| electrons | 300 | 0.278 | 0.746 | over 30 | 0.607 | 3.35 |
| electrons | 600 | 0.286 | 0.855 | over 30 | 0.642 | 2.31 |
| electrons | 900 | 0.287 | 0.883 | over 30 | 0.649 | 1.79 |

### The undoped crystal

A band holds carriers as N = 2(m kT/2πħ²)^(3/2) levels at its edge would, with m the density-of-states mass above. Heat then excites nᵢ = √(N_c N_v) exp(−E_g/2kT) of each kind. The gap is 0.218 eV, as these bands have it, with no hybrid's correction, which may make nᵢ too high, and is kept at its value for atoms at rest.

| T (K) | N_c (per cm³) | N_v (per cm³) | E_g/2kT | nᵢ (per cm³) | Fermi level above the valence top (eV) |
| --- | --- | --- | --- | --- | --- |
| 300 | 1.54×10²⁰ | 3.06×10¹⁹ | 4.22 | 1.01×10¹⁸ | 0.088 |
| 600 | 2.49×10²⁰ | 6.55×10¹⁹ | 2.11 | 1.55×10¹⁹ | 0.075 |
| 900 | 3.11×10²⁰ | 1.25×10²⁰ | 1.41 | 4.84×10¹⁹ | 0.074 |

### The Hall effect

With one kind of carrier alone, a Hall measurement gives n/r in place of the carriers' density n. With one time between collisions, the factor r is 1 for a single parabolic band, and departs from it where bands are warped or where light and heavy carriers conduct together. The sums were taken on a mesh of 125×75×25. For each carrier, S is the sum of v²(−∂f/∂E) along an axis, in 1/mₑ, and A is that of the slopes times the band's curvature in the plane of two axes, in 1/mₑ². For a field along axis 3, r₃ = A₁₂/(S₁S₂), and likewise for the others. None is given where the carriers would have to move along an axis with a mass over 3, since they would hop. A time that changes with energy would raise r. The fit and these sums took 5 s on 16 CPUs (AMD EPYC).

For holes, axes 1, 2 and 3 lie along [−1 0 0], [0 1 0] and [0 0 −1].

| T (K) | Per cm³ | S₁ | S₂ | S₃ | A₂₃ | A₁₃ | A₁₂ | r₃ |
| --- | --- | --- | --- | --- | --- | --- | --- | --- |
| 300 | 10¹⁷ | 2.185 | 1.478 | 3.085×10⁻⁶ | 5.076×10⁻⁶ | 4.442×10⁻⁶ | 3.237 | 1.00 |
| 300 | 10¹⁹ | 2.175 | 1.468 | 2.607×10⁻⁶ | 3.991×10⁻⁶ | 2.473×10⁻⁶ | 3.198 | 1.00 |
| 300 | 10²⁰ | 2.112 | 1.332 | 2.729×10⁻⁶ | 3.958×10⁻⁶ | −5.172×10⁻⁶ | 2.820 | 1.00 |
| 600 | 10¹⁷ | 2.093 | 1.302 | 4.574×10⁻⁶ | 5.608×10⁻⁶ | 3.193×10⁻⁶ | 2.741 | 1.01 |
| 600 | 10¹⁹ | 2.087 | 1.290 | 4.689×10⁻⁶ | 5.667×10⁻⁶ | 3.149×10⁻⁶ | 2.707 | 1.01 |
| 600 | 10²⁰ | 2.028 | 1.169 | 6.615×10⁻⁶ | 7.503×10⁻⁶ | 6.002×10⁻⁶ | 2.379 | 1.00 |
| 900 | 10¹⁷ | 1.825 | 1.025 | 9.951×10⁻⁶ | 8.868×10⁻⁶ | 9.688×10⁻⁶ | 2.029 | 1.09 |
| 900 | 10¹⁹ | 1.815 | 1.013 | 1.016×10⁻⁵ | 9.001×10⁻⁶ | 9.941×10⁻⁶ | 2.000 | 1.09 |
| 900 | 10²⁰ | 1.727 | 0.9170 | 1.211×10⁻⁵ | 1.025×10⁻⁵ | 1.259×10⁻⁵ | 1.749 | 1.10 |

For electrons, axes 1, 2 and 3 lie along [−1 0 0], [0 1 0] and [0 0 −1].

| T (K) | Per cm³ | S₁ | S₂ | S₃ | A₂₃ | A₁₃ | A₁₂ | r₃ |
| --- | --- | --- | --- | --- | --- | --- | --- | --- |
| 300 | 10¹⁷ | 3.602 | 1.341 | 4.809×10⁻⁵ | −1.881×10⁻⁵ | −9.071×10⁻⁵ | 1.080 | 0.22 |
| 300 | 10¹⁹ | 3.602 | 1.332 | 4.772×10⁻⁵ | −1.864×10⁻⁵ | −9.310×10⁻⁵ | 1.085 | 0.23 |
| 300 | 10²⁰ | 3.589 | 1.252 | 4.362×10⁻⁵ | −1.393×10⁻⁵ | −1.094×10⁻⁴ | 1.166 | 0.26 |
| 600 | 10¹⁷ | 3.506 | 1.175 | 3.119×10⁻⁵ | −7.951×10⁻⁶ | −7.813×10⁻⁵ | 1.686 | 0.41 |
| 600 | 10¹⁹ | 3.503 | 1.171 | 3.078×10⁻⁵ | −7.691×10⁻⁶ | −7.780×10⁻⁵ | 1.701 | 0.41 |
| 600 | 10²⁰ | 3.480 | 1.137 | 2.679×10⁻⁵ | −5.401×10⁻⁶ | −7.248×10⁻⁵ | 1.854 | 0.47 |
| 900 | 10¹⁷ | 3.492 | 1.140 | 2.326×10⁻⁵ | −1.292×10⁻⁵ | −4.474×10⁻⁵ | 2.201 | 0.55 |
| 900 | 10¹⁹ | 3.491 | 1.138 | 2.297×10⁻⁵ | −1.297×10⁻⁵ | −4.383×10⁻⁵ | 2.217 | 0.56 |
| 900 | 10²⁰ | 3.483 | 1.124 | 2.024×10⁻⁵ | −1.393×10⁻⁵ | −3.420×10⁻⁵ | 2.378 | 0.61 |

### Limits

A mass's error bar is its largest change when a tenth of the k-points is left out of the fit. That covers the sampling alone, and not the functional or the model. Along [0 0 1] the holes' mass is over 3, so their motion that way would be by hopping, and band transport's values along it aren't to be believed. Along [0 0 1] the electrons' mass is over 3, so their motion that way would be by hopping, and band transport's values along it aren't to be believed. Heat excites so many carriers across this gap that a net doping of 10¹⁷ means 1.1×10¹⁸ holes or 1.1×10¹⁸ electrons per cm³ at 300 K, and the masses are for those. Spin–orbit coupling is left out of S3, though heavy elements make up much of a band edge in the run that relaxed the cell, so that side's mass is uncertain. The 4f electrons are held in the core, so their levels and moments, which may trap or scatter carriers, are left out. No Boltzmann mobility is given. The least direct gap is under 0.5 eV in the r²SCAN+rVV10 run that relaxed the cell, so the lightest mass is probably too small. Whether the crystal can be doped is a question for its defects.

## Thermoelectric transport in Dy3Au4F13 (S3)

The bands are VASP's, in r²SCAN, with a Hubbard U where the polymorph has one.

The values are those of state S3, which stands for the polymorph. The bands, and any rates of scattering, are those of the calculation of the carriers.

### From the bands alone

The Seebeck coefficient S is the mean entropy that a carrier takes with it, over its charge. It depends on how the time between collisions changes with energy, and not on its size, so with few carriers, all of one kind, the bands nearly settle it. Rigid bands are filled to each doping. Two simple models show how much it hangs on the scattering: one time for all carriers, and a rate in proportion to the density of states, as sound waves give. σ/τ is the conductivity for each second of that one time. A mean S is tr(σS)/tr σ, in which each direction counts by its conductivity, so off-diagonal terms can put it outside the three entries shown. The second model's rate can turn the sign of S, which is that model's doing and no prediction. Where heat excites about as many carriers as the doping gives, electrons and holes cancel in S, which then hangs on the gap and on the ratio of their times.

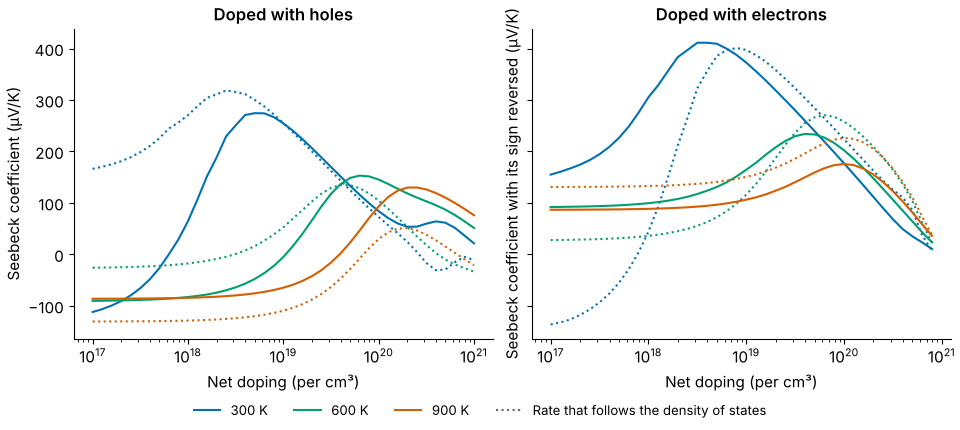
The Seebeck coefficient of Dy3Au4F13 (S3) from its bands alone, for grains side by side. Solid lines give every carrier the same time between collisions, and dotted ones a rate of scattering in proportion to the density of states.

With holes, BoltzTraP2's sums give the following, with S in μV/K:

| T (K) | Net doping per cm³ | Fermi level into the band (eV) | S xx | S yy | S zz | Mean S | Mean S in the second model | σ/τ (S/(m s)) |
| --- | --- | --- | --- | --- | --- | --- | --- | --- |
| 300 | 10¹⁷ | −0.087 | −165 | −5 | −488 | −112 | +166 | 8.17×10¹⁶ |
| 300 | 3×10¹⁷ | −0.084 | −123 | +36 | −483 | −69 | +196 | 8.14×10¹⁶ |
| 300 | 10¹⁸ | −0.075 | +15 | +152 | −454 | +64 | +271 | 8.55×10¹⁶ |
| 300 | 3×10¹⁸ | −0.056 | +224 | +279 | −269 | +246 | +316 | 1.28×10¹⁷ |
| 300 | 10¹⁹ | −0.025 | +254 | +255 | +97 | +255 | +255 | 3.50×10¹⁷ |
| 300 | 3×10¹⁹ | +0.013 | +177 | +170 | +177 | +174 | +167 | 1.02×10¹⁸ |
| 300 | 10²⁰ | +0.079 | +88 | +77 | +155 | +84 | +73 | 3.23×10¹⁸ |
| 300 | 3×10²⁰ | +0.204 | +62 | +50 | +228 | +58 | −12 | 8.65×10¹⁸ |
| 300 | 10²¹ | +0.332 | +25 | +14 | +75 | +21 | −11 | 2.21×10¹⁹ |
| 600 | 10¹⁷ | −0.073 | −121 | −21 | −208 | −90 | −26 | 1.11×10¹⁸ |
| 600 | 3×10¹⁷ | −0.073 | −119 | −19 | −207 | −89 | −24 | 1.11×10¹⁸ |
| 600 | 10¹⁸ | −0.071 | −114 | −14 | −205 | −83 | −18 | 1.11×10¹⁸ |
| 600 | 3×10¹⁸ | −0.067 | −97 | +3 | −196 | −66 | −1 | 1.10×10¹⁸ |
| 600 | 10¹⁹ | −0.054 | −35 | +56 | −154 | −5 | +53 | 1.10×10¹⁸ |
| 600 | 3×10¹⁹ | −0.020 | +98 | +140 | +33 | +113 | +127 | 1.35×10¹⁸ |
| 600 | 10²⁰ | +0.058 | +151 | +136 | +320 | +145 | +104 | 3.09×10¹⁸ |
| 600 | 3×10²⁰ | +0.169 | +112 | +90 | +277 | +105 | +22 | 7.93×10¹⁸ |
| 600 | 10²¹ | +0.308 | +58 | +35 | +113 | +51 | −33 | 1.82×10¹⁹ |
| 900 | 10¹⁷ | −0.071 | −105 | −41 | −14 | −86 | −130 | 3.07×10¹⁸ |
| 900 | 3×10¹⁷ | −0.071 | −104 | −40 | −13 | −86 | −130 | 3.07×10¹⁸ |
| 900 | 10¹⁸ | −0.070 | −103 | −39 | −11 | −84 | −129 | 3.06×10¹⁸ |
| 900 | 3×10¹⁸ | −0.068 | −99 | −34 | −6 | −80 | −124 | 3.05×10¹⁸ |
| 900 | 10¹⁹ | −0.061 | −84 | −19 | +14 | −65 | −110 | 2.99×10¹⁸ |
| 900 | 3×10¹⁹ | −0.042 | −38 | +22 | +75 | −20 | −67 | 2.93×10¹⁸ |
| 900 | 10²⁰ | +0.017 | +87 | +106 | +237 | +93 | +30 | 3.48×10¹⁸ |
| 900 | 3×10²⁰ | +0.122 | +134 | +113 | +266 | +127 | +40 | 6.70×10¹⁸ |
| 900 | 10²¹ | +0.269 | +84 | +57 | +150 | +76 | −21 | 1.48×10¹⁹ |

With four different tenths of the k-points left out of the fit, the mean S at 300 K and 10¹⁹ holes per cm³ is +254.9, +254.7, +254.6 and +254.8.

With electrons, BoltzTraP2's sums give the following, with S in μV/K:

| T (K) | Net doping per cm³ | Fermi level into the band (eV) | S xx | S yy | S zz | Mean S | Mean S in the second model | σ/τ (S/(m s)) |
| --- | --- | --- | --- | --- | --- | --- | --- | --- |
| 300 | 10¹⁷ | −0.129 | −207 | −47 | −491 | −155 | +136 | 8.20×10¹⁶ |
| 300 | 3×10¹⁷ | −0.126 | −241 | −86 | −490 | −192 | +97 | 8.46×10¹⁶ |
| 300 | 10¹⁸ | −0.118 | −343 | −217 | −483 | −305 | −44 | 9.68×10¹⁶ |
| 300 | 3×10¹⁸ | −0.099 | −425 | −367 | −439 | −409 | −311 | 1.64×10¹⁷ |
| 300 | 10¹⁹ | −0.070 | −379 | −356 | −347 | −373 | −397 | 4.71×10¹⁷ |
| 300 | 3×10¹⁹ | −0.039 | −289 | −271 | −251 | −284 | −327 | 1.39×10¹⁸ |
| 300 | 10²⁰ | −0.001 | −181 | −166 | −135 | −177 | −224 | 4.54×10¹⁸ |
| 300 | 3×10²⁰ | +0.058 | −75 | −68 | +12 | −73 | −129 | 1.28×10¹⁹ |
| 600 | 10¹⁷ | −0.145 | −122 | −23 | −208 | −92 | −28 | 1.12×10¹⁸ |
| 600 | 3×10¹⁷ | −0.145 | −124 | −24 | −209 | −94 | −30 | 1.12×10¹⁸ |
| 600 | 10¹⁸ | −0.143 | −130 | −30 | −211 | −99 | −36 | 1.12×10¹⁸ |
| 600 | 3×10¹⁸ | −0.140 | −145 | −47 | −218 | −116 | −54 | 1.14×10¹⁸ |
| 600 | 10¹⁹ | −0.127 | −190 | −102 | −229 | −164 | −116 | 1.24×10¹⁸ |
| 600 | 3×10¹⁹ | −0.096 | −241 | −191 | −219 | −228 | −232 | 1.77×10¹⁸ |
| 600 | 10²⁰ | −0.033 | −205 | −193 | −138 | −202 | −258 | 4.47×10¹⁸ |
| 600 | 3×10²⁰ | +0.059 | −111 | −110 | −19 | −111 | −170 | 1.27×10¹⁹ |
| 900 | 10¹⁷ | −0.147 | −105 | −41 | −14 | −87 | −131 | 3.07×10¹⁸ |
| 900 | 3×10¹⁷ | −0.147 | −105 | −41 | −15 | −87 | −131 | 3.08×10¹⁸ |
| 900 | 10¹⁸ | −0.146 | −107 | −43 | −16 | −88 | −133 | 3.08×10¹⁸ |
| 900 | 3×10¹⁸ | −0.144 | −110 | −47 | −21 | −92 | −137 | 3.11×10¹⁸ |
| 900 | 10¹⁹ | −0.138 | −124 | −62 | −38 | −106 | −151 | 3.18×10¹⁸ |
| 900 | 3×10¹⁹ | −0.119 | −153 | −99 | −77 | −138 | −184 | 3.51×10¹⁸ |
| 900 | 10²⁰ | −0.060 | −182 | −157 | −120 | −176 | −226 | 5.42×10¹⁸ |
| 900 | 3×10²⁰ | +0.055 | −127 | −125 | −93 | −127 | −172 | 1.32×10¹⁹ |

With four different tenths of the k-points left out of the fit, the mean S at 300 K and 10¹⁹ electrons per cm³ is −373.6, −372.9, −372.8 and −372.9.

### Limits

The error bar on a Seebeck coefficient from the bands alone is its largest change when a tenth of the k-points is left out of the fit. That covers the sampling alone, and not the functional or the model. Along [0 0 1] the holes' mass is over 3, so their motion that way would be by hopping, and band transport's values along it aren't to be believed. Along [0 0 1] the electrons' mass is over 3, so their motion that way would be by hopping, and band transport's values along it aren't to be believed. Heat excites so many carriers across this gap that a net doping of 10¹⁷ means 1.1×10¹⁸ holes or 1.1×10¹⁸ electrons per cm³ at 300 K, and the masses are for those. Spin–orbit coupling is left out of S3, though heavy elements make up much of a band edge in the run that relaxed the cell, so that side's mass is uncertain. The 4f electrons are held in the core, so their levels and moments, which may trap or scatter carriers, are left out. No power factor is given. The least direct gap is under 0.5 eV in the r²SCAN+rVV10 run that relaxed the cell, so the lightest mass is probably too small. The bands are taken as rigid, and as they are at 0 K. Whether the crystal can be doped so far, or survives these temperatures, isn't decided here.
